# Simulated properties of LiSn2Pd2Cl9, polymorph S4

The nominal charges in LiSn2Pd2Cl9 are Li +1, Sn +2, Pd +2 and Cl -1. A structure search gave the polymorphs and their orderings their names. “The learned potential” is the interatomic potential of that search. Our DFT code, like VASP, is a plane-wave DFT code. These logs supplement a report on the compound, whose other calculations supply the inputs that aren't derived here.

S4, an ordered state, as relaxed in r²SCAN+rVV10 with no U, in fractional coordinates:
P1; a 6.357, b 6.634, c 27.814, α 83.3, β 84.4, γ 72.7
Li 0.506 0.256 0.250
Li 0.842 0.275 0.584
Li 0.101 0.338 0.909
Sn 0.402 0.767 0.300
Sn 0.905 0.414 0.116
Sn 0.726 0.795 0.633
Sn 0.044 0.198 0.451
Sn 0.006 0.819 0.962
Sn 0.373 0.226 0.785
Pd 0.833 0.820 0.047
Pd 0.840 0.317 0.036
Pd 0.269 0.770 0.388
Pd 0.305 0.265 0.382
Pd 0.595 0.798 0.720
Pd 0.630 0.293 0.715
Cl 0.190 0.136 0.276
Cl 0.703 0.768 0.136
Cl 0.812 0.208 0.186
Cl 0.298 0.637 0.233
Cl 0.595 0.652 0.022
Cl 0.272 0.384 0.130
Cl 0.604 0.345 0.325
Cl 0.087 0.993 0.061
Cl 0.738 0.827 0.269
Cl 0.517 0.166 0.610
Cl 0.145 0.288 0.524
Cl 0.079 0.825 0.472
Cl 0.622 0.665 0.566
Cl 0.042 0.586 0.366
Cl 0.660 0.345 0.461
Cl 0.930 0.374 0.659
Cl 0.534 0.929 0.403
Cl 0.061 0.858 0.602
Cl 0.785 0.229 0.954
Cl 0.458 0.332 0.857
Cl 0.413 0.852 0.805
Cl 0.875 0.742 0.891
Cl 0.366 0.614 0.699
Cl 0.987 0.361 0.797
Cl 0.235 0.447 0.976
Cl 0.860 0.957 0.735
Cl 0.305 0.942 0.927
Li has 5 Cl at 2.39–2.80 Å; Sn has 3 or 4 Cl at 2.34–2.75 Å; Pd has 3 Cl at 2.31–2.55 Å; Sn–Pd contacts of 2.50–2.51 Å.
By those neighbours, no two Li share an anion; no two Sn share an anion; the Pd polyhedra share corners with one another and form chains. All the bonds between cations and anions together form sheets.

A calculation below may use another cell or other axes, or relax the structure again.

## Magnetism of LiSn2Pd2Cl9, polymorph S4

These runs look for the magnetic ground state. They fix a Hubbard U, try several fillings of the open shells, and go on to compare spin orders where there are any to compare.

Starting structure, polymorph S4, as r²SCAN+rVV10 relaxed it
atoms  volume (Å³ an atom)
42     26.425

Our DFT code, linear response in r²SCAN+U, polymorph S4, in a first state, with U in = Pd 4.0 eV, cell repeated 2×1×1
Crystal: 84 atoms, lattice volume = 2219.698 Å³
Pd (atom 30 and its equivalents): n₀ = 9.2763, χ₀ = -0.1834 eV⁻¹, χ = -0.0933 eV⁻¹, U = 5.263 eV
Pd (atom 31 and its equivalents): n₀ = 9.2152, χ₀ = -0.1759 eV⁻¹, χ = -0.0935 eV⁻¹, U = 5.001 eV
Pd (atom 32 and its equivalents): n₀ = 9.2671, χ₀ = -0.1817 eV⁻¹, χ = -0.0929 eV⁻¹, U = 5.260 eV
Pd (atom 33 and its equivalents): n₀ = 9.1937, χ₀ = -0.1753 eV⁻¹, χ = -0.0938 eV⁻¹, U = 4.955 eV
Pd (atom 34 and its equivalents): n₀ = 9.2656, χ₀ = -0.1814 eV⁻¹, χ = -0.0928 eV⁻¹, U = 5.256 eV
Pd (atom 35 and its equivalents): n₀ = 9.1937, χ₀ = -0.1758 eV⁻¹, χ = -0.0939 eV⁻¹, U = 4.958 eV

U by element, polymorph S4. The U used comes from the state before the last search, as the mean over that element's sites, and the last column is how far it moves when recalculated in that search's lowest state
element  U used (eV)  from             change (eV)
Pd       5.12         linear response  no usable value

Occupation-matrix control in r²SCAN+U, polymorph S4, Pd with 8 electrons: 12 of 12 starts converged, and the lowest 12 end within 1 meV an ion of each other
above lowest (eV an ion)  gap (eV)  moments (μB)
0.0000                    1.94      Pd |m| 0.00 to 0.00

Our DFT code, U-ramping in r²SCAN+U, polymorph S4 (some columns)
ramp step   1: up U = 0.0000 eV  F+E_penalty+E_count = -108061.49390008 eV  (n_scf = 19, accepted)
ramp step   2: up U = 0.2500 eV  F+E_penalty+E_count = -108061.04896249 eV  (n_scf = 10, accepted)
ramp step   3: up U = 0.5000 eV  F+E_penalty+E_count = -108060.60698660 eV  (n_scf = 10, accepted)
ramp step   4: up U = 1.0000 eV  F+E_penalty+E_count = -108059.73156432 eV  (n_scf = 11, accepted)
ramp step   5: up U = 1.5000 eV  F+E_penalty+E_count = -108058.86698974 eV  (n_scf = 11, accepted)
ramp step   6: up U = 2.2500 eV  F+E_penalty+E_count = -108057.58930374 eV  (n_scf = 11, accepted)
ramp step   7: up U = 3.0000 eV  F+E_penalty+E_count = -108056.33335997 eV  (n_scf = 11, accepted)
ramp step   8: up U = 3.7500 eV  F+E_penalty+E_count = -108055.09808594 eV  (n_scf = 11, accepted)
ramp step   9: up U = 4.5000 eV  F+E_penalty+E_count = -108053.88275020 eV  (n_scf = 11, accepted)
ramp step  10: up U = 5.1200 eV  F+E_penalty+E_count = -108052.89281319 eV  (n_scf = 10, accepted)

The routes to the ground state at that U, polymorph S4. Each is named for its start, which the run is free to leave. The fillings tried have the nominal charge's count of electrons, or one within an electron of it. Where none of them beat the state that the search began with, an element's lowest filling is that state's
route                          E (eV)         gap (eV)  moments (μB)
lowest of all                  -108052.89281  1.936     Pd +0.00,-0.00,-0.00,-0.00,+0.00,+0.00
each element's lowest filling  -108052.8928   1.937     Pd +0.00,+0.00,+0.00,+0.00,+0.00,+0.00
Our code's search              -108052.89281  1.936     Pd +0.00,+0.00,+0.00,+0.00,+0.00,+0.00
U-ramping                      -108052.89281  1.936     Pd +0.00,-0.00,-0.00,-0.00,+0.00,+0.00

### Limits

An order is the lowest only among the collinear ones that were tried, and on the one state of the open shells that they started from. Any temperature is for classical spins with fitted couplings. For an open f shell that isn't half filled, those leave out the shell's large anisotropy, and the temperature is no prediction.

## Charges and bonding of LiSn2Pd2Cl9 in polymorph S4

It is one ordered structure, in space group P1.

Bader's analysis divides space at the surfaces across which the electron density has no gradient, so that each nucleus has a basin. The basins were found in the density of all electrons, rebuilt from the projector-augmented waves, with the weights of Yu and Trinkle in critic2. The smooth valence density was then added up in them, since a grid can't resolve the cusps at the nuclei.

The cell has 42 atoms, and these vectors in Å, which fix the axes x, y and z and all fractional coordinates: a₁ = (6.3571, 0.0154, -0.0411); a₂ = (1.9569, 6.3385, 0.0124); a₃ = (2.9107, 2.4263, 27.5548). The density is that of r²SCAN+rVV10 in VASP at 600 eV, on a 3×3×1 mesh of k-points, and is tabulated on a grid of 108×120×480 points.

```
       N       E                     dE             d eps       ncg     rms          rms(c)
DAV:   1    -0.486475127092E+03   -0.48648E+03   -0.13305E+01  4600   0.239E+01    0.818E+00
DAV:   2    -0.485473309280E+03    0.10018E+01   -0.52398E+00  4424   0.266E+01    0.460E+00
DAV:   3    -0.485471751934E+03    0.15573E-02   -0.94163E-01  4616   0.628E+00    0.287E+00
DAV:   4    -0.485459486226E+03    0.12266E-01   -0.14957E-01  4720   0.258E+00    0.198E+00
DAV:   5    -0.485459183063E+03    0.30316E-03   -0.68708E-02  4624   0.133E+00    0.406E-01
DAV:   6    -0.485460453087E+03   -0.12700E-02   -0.27697E-02  4568   0.824E-01    0.331E-01
DAV:   7    -0.485459915444E+03    0.53764E-03   -0.23468E-03  4360   0.276E-01    0.269E-01
DAV:   8    -0.485459323216E+03    0.59223E-03   -0.17699E-03  4384   0.173E-01    0.516E-02
DAV:   9    -0.485459313703E+03    0.95129E-05   -0.43191E-04  3984   0.117E-01    0.599E-02
DAV:  10    -0.485459302944E+03    0.10759E-04   -0.15297E-05  1840   0.463E-02
   1 F= -.48545930E+03 E0= -.48545930E+03  d E =-.188627E-36
```

This is critic2's table, with the atoms in order of atomic number. Volumes are in bohr³, each of 0.14818 Å³. The last column has the valence electrons in each basin, and the columns cp, ncp and mult, which label the sites, aren't used. Nor are Pop and Lap, the sums of the whole density and its Laplacian, which the cusps spoil.

```
* Integrated atomic properties
# Integrable properties 1 to 4
# Id   cp   ncp   Name  Z   mult     Volume            Pop             Lap          electrons
  1    1    1      Li   3   --   2.60157277E+01  2.08847274E+00  1.13897817E-03  2.08866780E+00
  2    2    2      Li   3   --   2.56574242E+01  2.09036665E+00  4.11442169E-03  2.09045810E+00
  3    3    3      Li   3   --   2.65478131E+01  2.08492543E+00 -6.41815575E-03  2.08534659E+00
  4    4    4      Cl   17  --   2.29098107E+02  1.72913253E+01 -4.98804077E-01  7.65299423E+00
  5    5    5      Cl   17  --   2.32739398E+02  1.75488253E+01 -3.93909997E-02  7.50355132E+00
  6    6    6      Cl   17  --   2.37245954E+02  1.74866075E+01  3.16310974E-02  7.60228667E+00
  7    7    7      Cl   17  --   2.34317701E+02  1.74252738E+01  2.55156909E-02  7.59034716E+00
  8    8    8      Cl   17  --   1.76466326E+02  1.72206679E+01 -1.05393901E-01  7.38735102E+00
  9    9    9      Cl   17  --   2.62478565E+02  1.72357706E+01 -1.10666107E+00  7.56257741E+00
  10   10   10     Cl   17  --   2.07425301E+02  1.75906981E+01 -4.46156485E-01  7.61685254E+00
  11   11   11     Cl   17  --   2.00490617E+02  1.73707123E+01  8.29451441E-03  7.40805034E+00
  12   12   12     Cl   17  --   2.23568534E+02  1.77109300E+01  7.08298395E-02  7.57533095E+00
  13   13   13     Cl   17  --   2.24718593E+02  1.76001501E+01  1.20935897E-01  7.65191749E+00
  14   14   14     Cl   17  --   2.29967561E+02  1.72598153E+01 -5.09426870E-04  7.60383428E+00
  15   15   15     Cl   17  --   2.21630658E+02  1.72703560E+01 -4.40243705E-01  7.51607762E+00
  16   16   16     Cl   17  --   2.40027837E+02  1.73787171E+01 -1.04763852E-01  7.58399041E+00
  17   17   17     Cl   17  --   1.78305192E+02  1.70188767E+01  6.08436003E-01  7.39204740E+00
  18   18   18     Cl   17  --   2.38518875E+02  1.71966277E+01 -1.46545682E-01  7.55320932E+00
  19   19   19     Cl   17  --   2.06354360E+02  1.74141221E+01 -3.42292618E-01  7.61837218E+00
  20   20   20     Cl   17  --   1.94695913E+02  1.70641623E+01  2.05840981E-01  7.39669028E+00
  21   21   21     Cl   17  --   2.21697127E+02  1.74523736E+01 -1.04834073E-01  7.58358909E+00
  22   22   22     Cl   17  --   1.99783008E+02  1.75946587E+01 -8.78627015E-02  7.60706478E+00
  23   23   23     Cl   17  --   2.22326199E+02  1.72858902E+01  2.97892834E-01  7.58809441E+00
  24   24   24     Cl   17  --   2.11578141E+02  1.74999780E+01 -1.33186664E+00  7.51140412E+00
  25   25   25     Cl   17  --   2.42579030E+02  1.75410535E+01 -1.43253009E-01  7.59053947E+00
  26   26   26     Cl   17  --   1.79355525E+02  1.70493586E+01  4.28422338E-02  7.39278181E+00
  27   27   27     Cl   17  --   2.39220457E+02  1.72839280E+01 -2.14431867E-01  7.56991578E+00
  28   28   28     Cl   17  --   2.05619955E+02  1.73745108E+01 -4.12632802E-02  7.64628092E+00
  29   29   29     Cl   17  --   1.92526192E+02  1.79098193E+01 -5.75473322E-02  7.39659261E+00
  30   30   30     Cl   17  --   2.11987671E+02  1.89424203E+01  1.09782054E-01  7.59143225E+00
  31   31   31     Pd   46  --   1.47587045E+02  4.43895973E+01 -4.25606288E-02  1.77394864E+01
  32   32   32     Pd   46  --   1.43090356E+02  4.41414926E+01 -2.48875530E-02  1.76679457E+01
  33   33   33     Pd   46  --   1.44591938E+02  4.53185846E+01 -1.87649189E-01  1.77165983E+01
  34   34   34     Pd   46  --   1.34060165E+02  4.75742297E+01  3.72550907E-01  1.76510226E+01
  35   35   35     Pd   46  --   1.45181407E+02  4.62914333E+01  3.87882177E-01  1.77140521E+01
  36   36   36     Pd   46  --   1.34271035E+02  5.02235222E+01  1.64078757E-01  1.76516014E+01
  37   37   37     Sn   50  --   1.08236916E+02  4.70900881E+01 -2.33317060E-01  1.22685893E+01
  38   38   38     Sn   50  --   1.19216699E+02  4.72951125E+01  1.24848651E+00  1.23567789E+01
  39   39   39     Sn   50  --   1.08451302E+02  4.65799977E+01  5.51827372E-02  1.22719225E+01
  40   40   40     Sn   50  --   1.27782113E+02  4.69986452E+01  6.57374511E-01  1.23763332E+01
  41   41   41     Sn   50  --   1.06149083E+02  4.67515760E+01  4.92461200E-02  1.22498925E+01
  42   42   42     Sn   50  --   1.28077880E+02  4.68920168E+01  1.24459704E+00  1.23781283E+01
------------------------------------------------------------------------------------------------
  Sum                            7.48963970E+03  1.03682769E+03  3.21409566E-12  3.90000000E+02
```

critic2 took 24.1 s, reading the grids included, with 16 threads (AMD EPYC).

The basins hold 390.000 of the cell's 390 valence electrons, and fill 1109.85 of its 1109.85 Å³. An atom's charge is the valence count that the calculation gives it, less the electrons N in its basin. Its radius is that of a sphere of the basin's volume.

| Site | Atoms | Fractional position | Valence | N | Charge (e) | Volume (Å³) | Radius (Å) |
| --- | --- | --- | --- | --- | --- | --- | --- |
| Li1 | 1 | 0.506 0.256 0.250 | 3 | 2.089 | +0.911 | 3.86 | 0.97 |
| Li2 | 1 | 0.842 0.275 0.584 | 3 | 2.091 | +0.909 | 3.80 | 0.97 |
| Li3 | 1 | 0.101 0.338 0.909 | 3 | 2.085 | +0.915 | 3.93 | 0.98 |
| Sn1 | 1 | 0.402 0.767 0.300 | 14 | 12.269 | +1.731 | 16.04 | 1.56 |
| Sn2 | 1 | 0.905 0.414 0.116 | 14 | 12.357 | +1.643 | 17.67 | 1.62 |
| Sn3 | 1 | 0.726 0.795 0.633 | 14 | 12.272 | +1.728 | 16.07 | 1.57 |
| Sn4 | 1 | 0.044 0.198 0.451 | 14 | 12.376 | +1.624 | 18.94 | 1.65 |
| Sn5 | 1 | 0.005 0.819 0.962 | 14 | 12.250 | +1.750 | 15.73 | 1.55 |
| Sn6 | 1 | 0.373 0.226 0.785 | 14 | 12.378 | +1.622 | 18.98 | 1.65 |
| Pd1 | 1 | 0.833 0.820 0.047 | 18 | 17.739 | +0.261 | 21.87 | 1.73 |
| Pd2 | 1 | 0.840 0.317 0.036 | 18 | 17.668 | +0.332 | 21.20 | 1.72 |
| Pd3 | 1 | 0.269 0.770 0.388 | 18 | 17.717 | +0.283 | 21.43 | 1.72 |
| Pd4 | 1 | 0.305 0.265 0.382 | 18 | 17.651 | +0.349 | 19.87 | 1.68 |
| Pd5 | 1 | 0.595 0.798 0.720 | 18 | 17.714 | +0.286 | 21.51 | 1.73 |
| Pd6 | 1 | 0.630 0.293 0.715 | 18 | 17.652 | +0.348 | 19.90 | 1.68 |
| Cl1 | 1 | 0.190 0.136 0.276 | 7 | 7.653 | -0.653 | 33.95 | 2.01 |
| Cl2 | 1 | 0.703 0.768 0.136 | 7 | 7.504 | -0.504 | 34.49 | 2.02 |
| Cl3 | 1 | 0.812 0.208 0.186 | 7 | 7.602 | -0.602 | 35.16 | 2.03 |
| Cl4 | 1 | 0.298 0.637 0.233 | 7 | 7.590 | -0.590 | 34.72 | 2.02 |
| Cl5 | 1 | 0.595 0.652 0.022 | 7 | 7.387 | -0.387 | 26.15 | 1.84 |
| Cl6 | 1 | 0.272 0.384 0.130 | 7 | 7.563 | -0.563 | 38.90 | 2.10 |
| Cl7 | 1 | 0.604 0.345 0.325 | 7 | 7.617 | -0.617 | 30.74 | 1.94 |
| Cl8 | 1 | 0.087 0.993 0.061 | 7 | 7.408 | -0.408 | 29.71 | 1.92 |
| Cl9 | 1 | 0.738 0.827 0.269 | 7 | 7.575 | -0.575 | 33.13 | 1.99 |
| Cl10 | 1 | 0.517 0.166 0.610 | 7 | 7.652 | -0.652 | 33.30 | 2.00 |
| Cl11 | 1 | 0.145 0.288 0.524 | 7 | 7.604 | -0.604 | 34.08 | 2.01 |
| Cl12 | 1 | 0.079 0.825 0.472 | 7 | 7.516 | -0.516 | 32.84 | 1.99 |
| Cl13 | 1 | 0.622 0.665 0.566 | 7 | 7.584 | -0.584 | 35.57 | 2.04 |
| Cl14 | 1 | 0.042 0.586 0.366 | 7 | 7.392 | -0.392 | 26.42 | 1.85 |
| Cl15 | 1 | 0.660 0.345 0.461 | 7 | 7.553 | -0.553 | 35.34 | 2.04 |
| Cl16 | 1 | 0.930 0.374 0.659 | 7 | 7.618 | -0.618 | 30.58 | 1.94 |
| Cl17 | 1 | 0.534 0.929 0.403 | 7 | 7.397 | -0.397 | 28.85 | 1.90 |
| Cl18 | 1 | 0.061 0.858 0.602 | 7 | 7.584 | -0.584 | 32.85 | 1.99 |
| Cl19 | 1 | 0.785 0.229 0.954 | 7 | 7.607 | -0.607 | 29.60 | 1.92 |
| Cl20 | 1 | 0.458 0.332 0.857 | 7 | 7.588 | -0.588 | 32.95 | 1.99 |
| Cl21 | 1 | 0.413 0.852 0.805 | 7 | 7.511 | -0.511 | 31.35 | 1.96 |
| Cl22 | 1 | 0.875 0.742 0.891 | 7 | 7.590 | -0.590 | 35.95 | 2.05 |
| Cl23 | 1 | 0.366 0.614 0.699 | 7 | 7.393 | -0.393 | 26.58 | 1.85 |
| Cl24 | 1 | 0.987 0.361 0.797 | 7 | 7.570 | -0.570 | 35.45 | 2.04 |
| Cl25 | 1 | 0.235 0.447 0.976 | 7 | 7.646 | -0.646 | 30.47 | 1.94 |
| Cl26 | 1 | 0.860 0.957 0.735 | 7 | 7.397 | -0.397 | 28.53 | 1.90 |
| Cl27 | 1 | 0.305 0.942 0.927 | 7 | 7.591 | -0.591 | 31.41 | 1.96 |

For an error bar the charges were found again in r²SCAN with lighter settings: 500 eV, a 2×2×1 mesh, a grid of 90×96×384 points and no rVV10.

```
* Integrated atomic properties
# Integrable properties 1 to 4
# Id   cp   ncp   Name  Z   mult     Volume            Pop             Lap          electrons
  1    1    1      Li   3   --   2.62626613E+01  2.08864127E+00 -1.26995802E-01  2.08924033E+00
  2    2    2      Li   3   --   2.59239468E+01  2.09005951E+00 -1.43944743E+00  2.09117968E+00
  3    3    3      Li   3   --   2.68062710E+01  2.08568859E+00 -1.76353062E-01  2.08594223E+00
  4    4    4      Cl   17  --   2.29101348E+02  1.98662683E+01 -4.31984928E-01  7.65252781E+00
  5    5    5      Cl   17  --   2.32541882E+02  1.73451881E+01  5.82063320E-01  7.50277432E+00
  6    6    6      Cl   17  --   2.37023426E+02  1.74510921E+01  4.58280709E+00  7.60121899E+00
  7    7    7      Cl   17  --   2.34143285E+02  1.75062887E+01 -2.13693084E-01  7.58897827E+00
  8    8    8      Cl   17  --   1.76828920E+02  1.67631555E+01 -6.52764814E-02  7.39080274E+00
  9    9    9      Cl   17  --   2.62827462E+02  1.75156643E+01  5.08360031E-01  7.56297082E+00
  10   10   10     Cl   17  --   2.07498246E+02  1.78418208E+01 -4.76095700E-01  7.61825571E+00
  11   11   11     Cl   17  --   2.00684487E+02  1.74904300E+01 -1.74098514E-01  7.41098140E+00
  12   12   12     Cl   17  --   2.23632638E+02  1.71404061E+01 -6.49399753E-01  7.57501943E+00
  13   13   13     Cl   17  --   2.24726876E+02  1.76365945E+01  4.17743518E-01  7.65176555E+00
  14   14   14     Cl   17  --   2.29800047E+02  1.78553607E+01 -6.13416037E+00  7.60248256E+00
  15   15   15     Cl   17  --   2.21359487E+02  1.82070714E+01 -5.51610850E+01  7.51508153E+00
  16   16   16     Cl   17  --   2.39931135E+02  1.84411471E+01  1.52743404E-01  7.58292745E+00
  17   17   17     Cl   17  --   1.78565458E+02  1.70713771E+01  9.95694784E+00  7.39496076E+00
  18   18   18     Cl   17  --   2.38674076E+02  1.73736009E+01  8.19117928E-01  7.55332803E+00
  19   19   19     Cl   17  --   2.06438883E+02  1.80742272E+01  2.25383067E+00  7.61993230E+00
  20   20   20     Cl   17  --   1.94961230E+02  1.77624386E+01 -6.41307375E-01  7.39944263E+00
  21   21   21     Cl   17  --   2.21751864E+02  1.73075371E+01 -3.67757239E-01  7.58352536E+00
  22   22   22     Cl   17  --   1.99746842E+02  1.74376414E+01 -8.62925392E-04  7.60755162E+00
  23   23   23     Cl   17  --   2.22184987E+02  1.87051777E+01 -9.13366642E-02  7.58662179E+00
  24   24   24     Cl   17  --   2.11329518E+02  1.85166929E+01 -4.64536474E-01  7.51042538E+00
  25   25   25     Cl   17  --   2.42568736E+02  1.74535474E+01  1.20568819E-01  7.58981423E+00
  26   26   26     Cl   17  --   1.79616230E+02  1.72692360E+01  9.21617330E-01  7.39567623E+00
  27   27   27     Cl   17  --   2.39371957E+02  1.76459502E+01 -1.98517751E+00  7.56954966E+00
  28   28   28     Cl   17  --   2.05768450E+02  1.97791972E+01 -1.04104330E-01  7.64686330E+00
  29   29   29     Cl   17  --   1.92761216E+02  1.69951442E+01  3.23552047E-01  7.39930363E+00
  30   30   30     Cl   17  --   2.11951301E+02  1.72448118E+01  1.75686752E-01  7.59109375E+00
  31   31   31     Pd   46  --   1.47238525E+02  4.63907951E+01  6.39770158E-02  1.77347672E+01
  32   32   32     Pd   46  --   1.42692674E+02  4.41132988E+01  2.37636260E-01  1.76612389E+01
  33   33   33     Pd   46  --   1.44226190E+02  4.99134344E+01 -2.84090791E+00  1.77101794E+01
  34   34   34     Pd   46  --   1.33744325E+02  4.37238872E+01 -3.00206421E+00  1.76441809E+01
  35   35   35     Pd   46  --   1.44826560E+02  4.38470587E+01 -6.37324596E-01  1.77078105E+01
  36   36   36     Pd   46  --   1.33958406E+02  4.38547828E+01  3.52990889E-02  1.76447455E+01
  37   37   37     Sn   50  --   1.08233459E+02  4.71497320E+01  1.00980301E+00  1.22726024E+01
  38   38   38     Sn   50  --   1.19249951E+02  4.64881786E+01 -7.69834865E-01  1.23602452E+01
  39   39   39     Sn   50  --   1.08443801E+02  4.67391503E+01  3.46301408E-01  1.22759611E+01
  40   40   40     Sn   50  --   1.27926194E+02  1.54065435E+02  5.31168943E+01  1.23812456E+01
  41   41   41     Sn   50  --   1.06121385E+02  4.60083398E+01 -7.64567261E-02  1.22536297E+01
  42   42   42     Sn   50  --   1.28195362E+02  4.63758619E+01  4.05311097E-01  1.23831632E+01
------------------------------------------------------------------------------------------------
  Sum                            7.48963970E+03  1.14463141E+03 -2.10847451E-11  3.90000007E+02
```

critic2 took 13.7 s, reading the grids included, with 16 threads (AMD EPYC).

Then they were found with those settings in the hybrid HSE06.

```
       N       E                     dE             d eps       ncg     rms          rms(c)
DAV:   1    -0.169566969874E+03   -0.16957E+03   -0.70642E+00  2904   0.135E+01    0.419E+00
DAV:   2    -0.169697430975E+03   -0.13046E+00   -0.85958E-01  3328   0.619E+00    0.337E+00
DAV:   3    -0.169712625055E+03   -0.15194E-01   -0.10117E-01  2816   0.169E+00    0.307E+00
DAV:   4    -0.169714553501E+03   -0.19284E-02   -0.23194E-02  2432   0.112E+00    0.225E+00
DAV:   5    -0.169714611334E+03   -0.57833E-04   -0.58483E-03  1384   0.622E-01    0.173E+00
DAV:   6    -0.169714396896E+03    0.21444E-03   -0.15901E-03  1024   0.579E-01    0.131E+00
DAV:   7    -0.169714326016E+03    0.70880E-04   -0.17023E-03  1088   0.519E-01    0.994E-01
DAV:   8    -0.169714337754E+03   -0.11739E-04   -0.13452E-03  1040   0.549E-01    0.756E-01
DAV:   9    -0.169714408849E+03   -0.71094E-04   -0.13097E-03   992   0.499E-01    0.574E-01
DAV:  10    -0.169714501660E+03   -0.92812E-04   -0.11233E-03   952   0.529E-01    0.440E-01
DAV:  11    -0.169714607733E+03   -0.10607E-03   -0.11036E-03   928   0.468E-01    0.336E-01
DAV:  12    -0.169714714785E+03   -0.10705E-03   -0.99525E-04   928   0.497E-01    0.260E-01
DAV:  13    -0.169714818411E+03   -0.10363E-03   -0.94385E-04   928   0.429E-01    0.199E-01
DAV:  14    -0.169714912760E+03   -0.94349E-04   -0.82792E-04   928   0.457E-01
   1 F= -.16971491E+03 E0= -.16971491E+03  d E =-.830102E-28
```

```
* Integrated atomic properties
# Integrable properties 1 to 4
# Id   cp   ncp   Name  Z   mult     Volume            Pop             Lap          electrons
  1    1    1      Li   3   --   2.66280194E+01  2.09384210E+00 -8.22304862E-02  2.09418529E+00
  2    2    2      Li   3   --   2.62784298E+01  2.09527391E+00 -1.32874948E+00  2.09608708E+00
  3    3    3      Li   3   --   2.72075029E+01  2.09099222E+00 -1.41109164E-01  2.09093170E+00
  4    4    4      Cl   17  --   2.29445873E+02  1.98721337E+01 -1.63815222E+00  7.65841112E+00
  5    5    5      Cl   17  --   2.32808453E+02  1.73470639E+01  5.99420826E-01  7.50503259E+00
  6    6    6      Cl   17  --   2.36999861E+02  1.74533032E+01  4.41849646E+00  7.60369845E+00
  7    7    7      Cl   17  --   2.34162702E+02  1.75058704E+01 -2.26485276E-01  7.58911724E+00
  8    8    8      Cl   17  --   1.76722740E+02  1.67636126E+01 -8.44144854E-02  7.39079265E+00
  9    9    9      Cl   17  --   2.63499491E+02  1.75193379E+01  3.94487060E-01  7.56748292E+00
  10   10   10     Cl   17  --   2.07948039E+02  1.78491911E+01 -7.60782803E-01  7.62542937E+00
  11   11   11     Cl   17  --   2.00948687E+02  1.74915555E+01 -1.57876209E-01  7.41197449E+00
  12   12   12     Cl   17  --   2.23636896E+02  1.71416355E+01 -6.83434519E-01  7.57653058E+00
  13   13   13     Cl   17  --   2.25035897E+02  1.76429142E+01  3.64198989E-01  7.65762420E+00
  14   14   14     Cl   17  --   2.29844519E+02  1.78575342E+01 -5.84027565E+00  7.60505974E+00
  15   15   15     Cl   17  --   2.21602240E+02  1.82098490E+01 -5.27908369E+01  7.51853242E+00
  16   16   16     Cl   17  --   2.40007727E+02  1.84407595E+01  1.43426706E-01  7.58261713E+00
  17   17   17     Cl   17  --   1.78629136E+02  1.70732970E+01  1.09974271E+01  7.39703909E+00
  18   18   18     Cl   17  --   2.39166164E+02  1.73772191E+01  1.11152146E-01  7.55783462E+00
  19   19   19     Cl   17  --   2.06894082E+02  1.80816199E+01  2.15550230E+00  7.62696702E+00
  20   20   20     Cl   17  --   1.95090120E+02  1.77635014E+01 -6.89324439E-01  7.40089460E+00
  21   21   21     Cl   17  --   2.21682204E+02  1.73081924E+01 -3.67522809E-01  7.58403211E+00
  22   22   22     Cl   17  --   1.99884701E+02  1.74442265E+01  4.12301381E-02  7.61327934E+00
  23   23   23     Cl   17  --   2.22334329E+02  1.87085004E+01 -9.80205281E-02  7.59031382E+00
  24   24   24     Cl   17  --   2.11563990E+02  1.85198629E+01 -4.03756993E-01  7.51424538E+00
  25   25   25     Cl   17  --   2.42637845E+02  1.74531065E+01  1.31877739E-01  7.58939307E+00
  26   26   26     Cl   17  --   1.79677426E+02  1.72711861E+01  9.10474609E-01  7.39771120E+00
  27   27   27     Cl   17  --   2.39870326E+02  1.76491943E+01 -2.07453854E+00  7.57374860E+00
  28   28   28     Cl   17  --   2.06215567E+02  1.97864762E+01 -6.39425439E-02  7.65308634E+00
  29   29   29     Cl   17  --   1.92889220E+02  1.69962519E+01  3.45495710E-01  7.40072295E+00
  30   30   30     Cl   17  --   2.11829788E+02  1.72444991E+01  1.23954608E-01  7.59016287E+00
  31   31   31     Pd   46  --   1.46956966E+02  4.64030347E+01  8.89552205E-02  1.77466017E+01
  32   32   32     Pd   46  --   1.42135177E+02  4.41126658E+01  2.02676421E-01  1.76601202E+01
  33   33   33     Pd   46  --   1.43877260E+02  4.99213709E+01 -2.75225275E+00  1.77179917E+01
  34   34   34     Pd   46  --   1.33459149E+02  4.37221755E+01 -8.68403382E-01  1.76424054E+01
  35   35   35     Pd   46  --   1.44458736E+02  4.38550619E+01 -6.24564199E-01  1.77155508E+01
  36   36   36     Pd   46  --   1.33668170E+02  4.38527502E+01  5.76175555E-02  1.76426714E+01
  37   37   37     Sn   50  --   1.07711758E+02  4.71322960E+01  1.03017336E+00  1.22550889E+01
  38   38   38     Sn   50  --   1.18470193E+02  4.64679488E+01 -7.39696667E-01  1.23399104E+01
  39   39   39     Sn   50  --   1.07919757E+02  4.67216944E+01  3.76044310E-01  1.22584849E+01
  40   40   40     Sn   50  --   1.26997904E+02  1.54041962E+02  4.95605751E+01  1.23608746E+01
  41   41   41     Sn   50  --   1.05594521E+02  4.59897796E+01 -7.54728189E-02  1.22347855E+01
  42   42   42     Sn   50  --   1.27248127E+02  4.63550446E+01  4.38656600E-01  1.23625836E+01
------------------------------------------------------------------------------------------------
  Sum                            7.48963970E+03  1.14462779E+03  8.18940471E-11  3.90000007E+02
```

The error bar is the root of the sum of the squares of the two changes in each element's mean. It covers the settings and the choice between these two functionals, and not the choice of how to divide space.

| Element | First run (e) | Lighter settings (e) | HSE06 (e) | ± |
| --- | --- | --- | --- | --- |
| Li | +0.912 | +0.911 | +0.906 | 0.005 |
| Sn | +1.683 | +1.679 | +1.698 | 0.020 |
| Pd | +0.310 | +0.316 | +0.312 | 0.007 |
| Cl | -0.544 | -0.545 | -0.547 | 0.003 |

Hirshfeld's rule divides space otherwise. It shares the density at each point among the atoms in proportion to their free, neutral densities, and usually gives smaller charges. Here it was applied to the smooth valence density of the first run.

```
* Integrated atomic properties
# Integrable properties 1 to 4
# Id   cp   ncp   Name  Z   mult     Volume            Pop             Lap          electrons
  1    1    1      Li   3   --   1.40247665E+02  2.92334814E+00  1.98187115E+00  2.90843064E+00
  2    2    2      Li   3   --   1.31745697E+02  2.93115461E+00  1.98412746E+00  2.91557997E+00
  3    3    3      Li   3   --   1.31170534E+02  2.92477271E+00  2.00896869E+00  2.91029156E+00
  4    4    4      Cl   17  --   1.83299381E+02  1.68173804E+01 -8.95298620E-01  7.18246076E+00
  5    5    5      Cl   17  --   2.00665249E+02  1.71698531E+01 -5.68716978E-01  7.12507340E+00
  6    6    6      Cl   17  --   1.87038808E+02  1.70124750E+01 -8.80997385E-01  7.13057178E+00
  7    7    7      Cl   17  --   1.93120760E+02  1.69598514E+01 -8.39614367E-01  7.12725552E+00
  8    8    8      Cl   17  --   1.60957105E+02  1.69734565E+01 -1.37570390E-01  7.14233419E+00
  9    9    9      Cl   17  --   2.12776664E+02  1.68312253E+01 -7.26967127E-01  7.15801195E+00
  10   10   10     Cl   17  --   1.71161517E+02  1.71664299E+01 -7.63242135E-01  7.19655191E+00
  11   11   11     Cl   17  --   1.78614723E+02  1.70946239E+01 -2.15359212E-01  7.13420071E+00
  12   12   12     Cl   17  --   1.83309160E+02  1.72625682E+01 -8.15049951E-01  7.12801154E+00
  13   13   13     Cl   17  --   1.80971647E+02  1.71269620E+01 -8.95262644E-01  7.18211043E+00
  14   14   14     Cl   17  --   1.85613657E+02  1.67825609E+01 -8.66198037E-01  7.12920036E+00
  15   15   15     Cl   17  --   1.90018083E+02  1.68849304E+01 -5.86934001E-01  7.13119924E+00
  16   16   16     Cl   17  --   1.99109674E+02  1.69190059E+01 -8.29976023E-01  7.12618822E+00
  17   17   17     Cl   17  --   1.59952931E+02  1.67508356E+01 -1.82475090E-01  7.12629978E+00
  18   18   18     Cl   17  --   1.96856912E+02  1.67967085E+01 -6.97864460E-01  7.15328050E+00
  19   19   19     Cl   17  --   1.70650619E+02  1.69893988E+01 -7.60635471E-01  7.19774710E+00
  20   20   20     Cl   17  --   1.75154637E+02  1.68139616E+01 -1.44144606E-01  7.14862500E+00
  21   21   21     Cl   17  --   1.82048060E+02  1.69963097E+01 -8.30556713E-01  7.12885851E+00
  22   22   22     Cl   17  --   1.63521972E+02  1.71583642E+01 -7.85467877E-01  7.17416264E+00
  23   23   23     Cl   17  --   1.81389805E+02  1.68175309E+01 -8.53322809E-01  7.12169439E+00
  24   24   24     Cl   17  --   1.82900297E+02  1.71171711E+01 -5.75253656E-01  7.12917005E+00
  25   25   25     Cl   17  --   1.98478245E+02  1.70802262E+01 -8.38910882E-01  7.13122730E+00
  26   26   26     Cl   17  --   1.60658197E+02  1.67817820E+01 -1.81434241E-01  7.12748813E+00
  27   27   27     Cl   17  --   1.93489946E+02  1.68609466E+01 -7.61330389E-01  7.14722448E+00
  28   28   28     Cl   17  --   1.71842665E+02  1.69188567E+01 -8.50336558E-01  7.19413143E+00
  29   29   29     Cl   17  --   1.73548421E+02  1.76593081E+01 -1.48857007E-01  7.14822243E+00
  30   30   30     Cl   17  --   1.74307744E+02  1.84836894E+01 -8.43180096E-01  7.13464114E+00
  31   31   31     Pd   46  --   1.49538443E+02  4.43903218E+01 -7.63808228E-01  1.77361082E+01
  32   32   32     Pd   46  --   1.46085893E+02  4.41994513E+01 -6.38629567E-01  1.77219643E+01
  33   33   33     Pd   46  --   1.45535033E+02  4.53483371E+01 -6.75281476E-01  1.77423427E+01
  34   34   34     Pd   46  --   1.38269609E+02  4.76404254E+01 -6.41614257E-01  1.77132050E+01
  35   35   35     Pd   46  --   1.45900353E+02  4.63242113E+01 -6.74340346E-01  1.77428055E+01
  36   36   36     Pd   46  --   1.38379546E+02  5.02891386E+01 -6.39590063E-01  1.77132185E+01
  37   37   37     Sn   50  --   2.04359191E+02  4.84679971E+01  2.63087520E+00  1.36494466E+01
  38   38   38     Sn   50  --   2.34822340E+02  4.86113659E+01  2.61809384E+00  1.36752252E+01
  39   39   39     Sn   50  --   2.04215717E+02  4.79553821E+01  2.62522280E+00  1.36503167E+01
  40   40   40     Sn   50  --   2.36241814E+02  4.82783380E+01  2.49864513E+00  1.36583957E+01
  41   41   41     Sn   50  --   1.99031135E+02  4.81459866E+01  2.66734793E+00  1.36471278E+01
  42   42   42     Sn   50  --   2.32639849E+02  4.81710469E+01  2.49306847E+00  1.36595982E+01
------------------------------------------------------------------------------------------------
  Sum                            7.48963970E+03  1.03682769E+03 -7.84301513E-11  3.90000000E+02
```

critic2 took 37.3 s, reading the grids included, with 16 threads (AMD EPYC).

| Element | Valence | Mean N | Hirshfeld charge (e) | Bader charge (e) |
| --- | --- | --- | --- | --- |
| Li | 3 | 2.911 | +0.089 | +0.912 |
| Sn | 14 | 13.657 | +0.343 | +1.683 |
| Pd | 18 | 17.728 | +0.272 | +0.310 |
| Cl | 7 | 7.147 | -0.147 | -0.544 |

The nominal charges are oxidation states that were assumed with the composition, and not calculated, so they need not be this structure's. Against them the mean Bader charges are Li +0.91 for +1 (91%), Sn +1.68 for +2 (84%), Pd +0.31 for +2 (15%) and Cl -0.54 for -1 (54%).

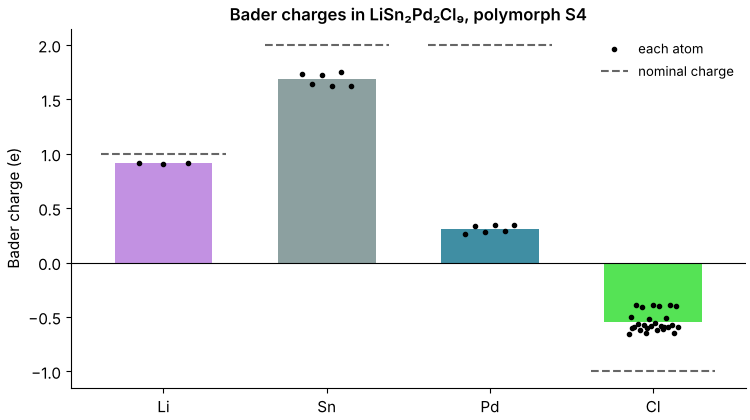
The Bader charge of each atom (dots) and each element's mean (bars), with the assumed nominal charges (dashed).

Neighbours are pairs with no third atom in the sphere that they span, and within 1.2 times either atom's nearest distance, with each distance scaled by the two covalent radii. A contact with under a fifth of the density of the densest one between the same elements is left out, as is one whose line dips twice. Along each pair's straight line the density of all electrons was interpolated, and its least value found. That lies close to the bond critical point of an unbent bond. It is low where closed shells touch, and higher where electrons are shared. Its place divides the distance into two radii.

| Pair | Distance (Å) | In the cell | Least density (e/Å³) | First radius (Å) | Second radius (Å) |
| --- | --- | --- | --- | --- | --- |
| Sn2–Pd2 | 2.496 | 1 | 0.547 | 1.22 | 1.27 |
| Sn4–Pd4 | 2.497 | 1 | 0.544 | 1.22 | 1.27 |
| Sn6–Pd6 | 2.497 | 1 | 0.543 | 1.22 | 1.27 |
| Sn1–Pd3 | 2.504 | 1 | 0.546 | 1.23 | 1.28 |
| Sn3–Pd5 | 2.505 | 1 | 0.546 | 1.23 | 1.28 |
| Sn5–Pd1 | 2.511 | 1 | 0.541 | 1.23 | 1.28 |
| Pd3–Cl14 | 2.310 | 1 | 0.600 | 1.11 | 1.20 |
| Pd4–Cl14 | 2.310 | 1 | 0.602 | 1.11 | 1.20 |
| Pd5–Cl23 | 2.310 | 1 | 0.600 | 1.11 | 1.20 |
| Pd6–Cl23 | 2.310 | 1 | 0.602 | 1.11 | 1.20 |
| Pd1–Cl5 | 2.317 | 1 | 0.596 | 1.11 | 1.20 |
| Pd2–Cl5 | 2.318 | 1 | 0.591 | 1.11 | 1.21 |
| Pd4–Cl17 | 2.319 | 1 | 0.591 | 1.11 | 1.21 |
| Pd6–Cl26 | 2.319 | 1 | 0.591 | 1.11 | 1.21 |
| Pd1–Cl8 | 2.321 | 1 | 0.585 | 1.11 | 1.21 |
| Pd2–Cl8 | 2.327 | 1 | 0.579 | 1.12 | 1.21 |
| Pd5–Cl26 | 2.327 | 1 | 0.578 | 1.12 | 1.21 |
| Pd3–Cl17 | 2.328 | 1 | 0.577 | 1.12 | 1.21 |
| Pd4–Cl7 | 2.485 | 1 | 0.407 | 1.19 | 1.29 |
| Pd6–Cl16 | 2.486 | 1 | 0.406 | 1.19 | 1.29 |
| Pd2–Cl19 | 2.508 | 1 | 0.384 | 1.20 | 1.30 |
| Pd5–Cl21 | 2.519 | 1 | 0.374 | 1.21 | 1.31 |
| Pd3–Cl12 | 2.534 | 1 | 0.362 | 1.22 | 1.32 |
| Pd1–Cl2 | 2.546 | 1 | 0.357 | 1.22 | 1.32 |
| Sn4–Cl15 | 2.343 | 1 | 0.601 | 1.10 | 1.24 |
| Sn2–Cl6 | 2.348 | 1 | 0.595 | 1.10 | 1.24 |
| Sn1–Cl9 | 2.353 | 1 | 0.591 | 1.11 | 1.25 |
| Sn6–Cl24 | 2.353 | 1 | 0.589 | 1.11 | 1.25 |
| Sn3–Cl18 | 2.356 | 1 | 0.587 | 1.11 | 1.25 |
| Sn5–Cl27 | 2.366 | 1 | 0.578 | 1.11 | 1.25 |
| Sn3–Cl13 | 2.367 | 1 | 0.577 | 1.11 | 1.25 |
| Sn5–Cl22 | 2.369 | 1 | 0.573 | 1.11 | 1.26 |
| Sn6–Cl20 | 2.369 | 1 | 0.571 | 1.11 | 1.26 |
| Sn2–Cl3 | 2.370 | 1 | 0.564 | 1.11 | 1.26 |
| Sn1–Cl4 | 2.371 | 1 | 0.572 | 1.11 | 1.26 |
| Sn4–Cl11 | 2.380 | 1 | 0.557 | 1.12 | 1.26 |
| Sn2–Cl2 | 2.413 | 1 | 0.521 | 1.13 | 1.28 |
| Sn4–Cl12 | 2.423 | 1 | 0.513 | 1.14 | 1.28 |
| Sn6–Cl21 | 2.423 | 1 | 0.514 | 1.14 | 1.28 |
| Sn1–Cl1 | 2.468 | 1 | 0.469 | 1.16 | 1.31 |
| Sn3–Cl10 | 2.469 | 1 | 0.468 | 1.16 | 1.31 |
| Sn5–Cl25 | 2.477 | 1 | 0.461 | 1.16 | 1.31 |
| Sn5–Cl19 | 2.657 | 1 | 0.326 | 1.25 | 1.41 |
| Sn1–Cl7 | 2.750 | 1 | 0.272 | 1.29 | 1.46 |
| Sn3–Cl16 | 2.752 | 1 | 0.270 | 1.29 | 1.46 |
| Li1–Cl1 | 2.393 | 1 | 0.118 | 0.79 | 1.60 |
| Li3–Cl25 | 2.393 | 1 | 0.118 | 0.79 | 1.60 |
| Li2–Cl10 | 2.398 | 1 | 0.117 | 0.82 | 1.58 |
| Li2–Cl16 | 2.409 | 1 | 0.113 | 0.79 | 1.61 |
| Li1–Cl7 | 2.428 | 1 | 0.108 | 0.80 | 1.63 |
| Li2–Cl11 | 2.448 | 1 | 0.101 | 0.83 | 1.62 |
| Li1–Cl3 | 2.468 | 1 | 0.088 | 0.84 | 1.63 |
| Li1–Cl4 | 2.491 | 1 | 0.092 | 0.82 | 1.67 |
| Li3–Cl19 | 2.500 | 1 | 0.091 | 0.83 | 1.67 |
| Li3–Cl20 | 2.562 | 1 | 0.076 | 0.85 | 1.72 |
| Li2–Cl13 | 2.563 | 1 | 0.077 | 0.85 | 1.72 |
| Li3–Cl27 | 2.575 | 1 | 0.075 | 0.85 | 1.73 |
| Li3–Cl22 | 2.655 | 1 | 0.063 | 0.88 | 1.78 |
| Li2–Cl18 | 2.713 | 1 | 0.055 | 0.90 | 1.82 |
| Li1–Cl9 | 2.803 | 1 | 0.046 | 0.92 | 1.88 |

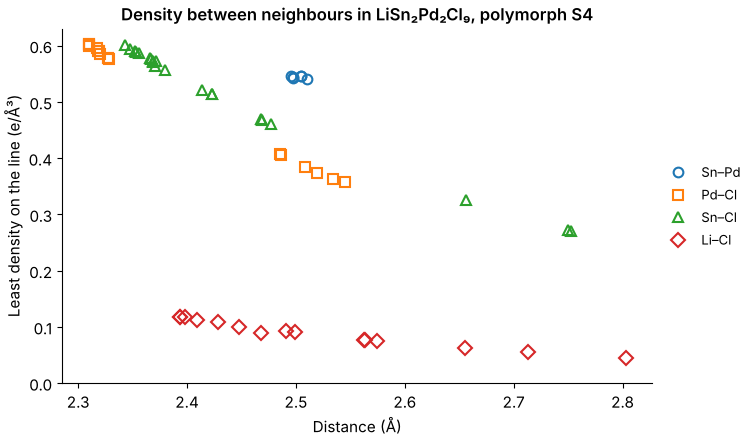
The least electron density on the straight line between each pair of neighbours, against their distance.

This is the density in e/Å³ along the densest contact of each pair of elements, against the share of the way from the first atom to the second.

| Share | Sn–Pd, 2.50 Å | Pd–Cl, 2.31 Å | Sn–Cl, 2.34 Å | Li–Cl, 2.39 Å |
| --- | --- | --- | --- | --- |
| 0.15 | 24.9 | 18.9 | 27 | 2.1 |
| 0.20 | 12.5 | 11.1 | 15.4 | 0.686 |
| 0.25 | 5.04 | 6.07 | 6.77 | 0.256 |
| 0.30 | 2.09 | 2.96 | 2.83 | 0.134 |
| 0.35 | 1.06 | 1.48 | 1.32 | 0.12 |
| 0.40 | 0.697 | 0.857 | 0.778 | 0.152 |
| 0.45 | 0.573 | 0.634 | 0.614 | 0.214 |
| 0.50 | 0.547 | 0.61 | 0.615 | 0.314 |
| 0.55 | 0.601 | 0.706 | 0.711 | 0.47 |
| 0.60 | 0.78 | 0.898 | 0.892 | 0.703 |
| 0.65 | 1.23 | 1.19 | 1.16 | 1.03 |
| 0.70 | 2.29 | 1.55 | 1.5 | 1.46 |
| 0.75 | 4.73 | 1.92 | 1.85 | 1.9 |
| 0.80 | 9.34 | 2.59 | 2.47 | 2.47 |
| 0.85 | 15.8 | 7.67 | 7.16 | 6.47 |

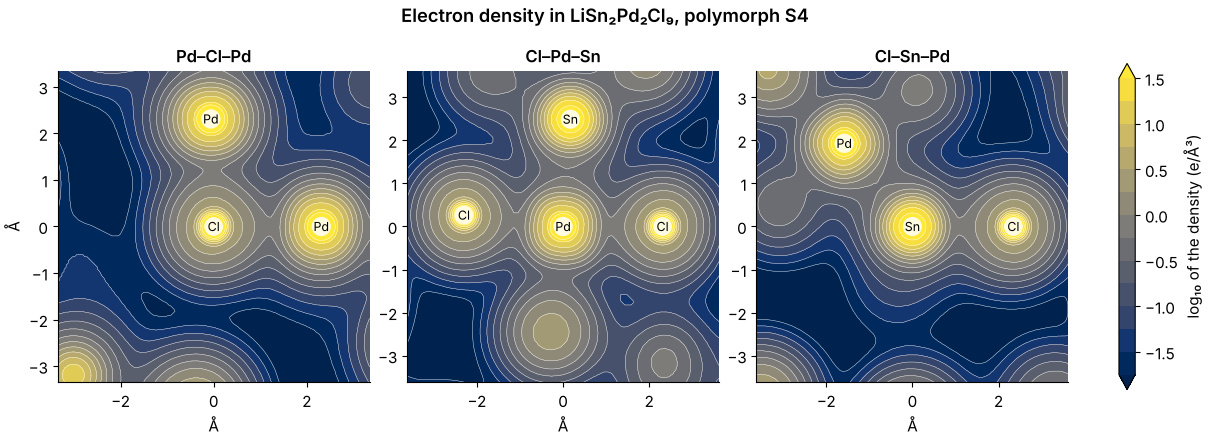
The density of all electrons in planes through Pd–Cl–Pd, Cl–Pd–Sn and Cl–Sn–Pd, with contours a quarter of a decade apart. Atoms within 0.35 Å of a plane are labelled.

The electron localisation function, ELF, is near 1 where electrons pair, 0.5 in a uniform gas, and near 0 between closed shells. It was found from the smooth valence orbitals on a grid of 40×40×168 points, so it is only qualitative near a nucleus, and means nothing inside the cores. These are its values along the same lines.

| Share | Sn–Pd | Pd–Cl | Sn–Cl | Li–Cl |
| --- | --- | --- | --- | --- |
| 0.25 | 0.15 | 0.55 | 0.08 | 0.14 |
| 0.30 | 0.29 | 0.41 | 0.18 | 0.00 |
| 0.35 | 0.40 | 0.26 | 0.26 | 0.05 |
| 0.40 | 0.43 | 0.16 | 0.29 | 0.28 |
| 0.45 | 0.46 | 0.17 | 0.34 | 0.63 |
| 0.50 | 0.44 | 0.33 | 0.48 | 0.81 |
| 0.55 | 0.36 | 0.60 | 0.67 | 0.86 |
| 0.60 | 0.28 | 0.79 | 0.78 | 0.89 |
| 0.65 | 0.29 | 0.85 | 0.81 | 0.90 |
| 0.70 | 0.39 | 0.85 | 0.80 | 0.89 |
| 0.75 | 0.51 | 0.80 | 0.75 | 0.86 |

| Pair | Mean ELF where the density is least |
| --- | --- |
| Sn–Pd | 0.46 |
| Pd–Cl | 0.22 |
| Sn–Cl | 0.35 |
| Li–Cl | 0.02 |

Its maxima above 0.6 that lie over 0.45 Å from every nucleus mark bonding pairs, lone pairs, or the closed outer shell of an anion or a cation. One this close to a heavy atom can lie inside its core. In a void with almost no density the function is unreliable. Those over 0.5 Å beyond the nearest atom's covalent radius aren't listed. This is the highest beside each site.

| Nearest site | ELF | Fractional position | Distance (Å) | Next nearest | Its distance (Å) |
| --- | --- | --- | --- | --- | --- |
| Cl5 | 0.92 | 0.600 0.675 0.994 | 0.78 | Pd2 | 2.63 |
| Cl26 | 0.92 | 0.950 0.950 0.714 | 0.77 | Pd6 | 2.57 |
| Cl23 | 0.92 | 0.275 0.625 0.720 | 0.78 | Pd5 | 2.62 |
| Cl14 | 0.92 | 0.950 0.600 0.387 | 0.78 | Pd3 | 2.60 |
| Cl17 | 0.92 | 0.625 0.925 0.381 | 0.80 | Pd4 | 2.55 |
| Cl8 | 0.92 | 0.100 0.975 0.089 | 0.80 | Pd1 | 2.65 |
| Cl2 | 0.91 | 0.775 0.800 0.155 | 0.81 | Sn2 | 2.75 |
| Cl21 | 0.91 | 0.300 0.825 0.810 | 0.79 | Sn6 | 2.83 |
| Cl12 | 0.91 | 0.175 0.775 0.488 | 0.77 | Sn4 | 2.79 |
| Cl27 | 0.91 | 0.400 0.850 0.917 | 0.78 | Sn5 | 2.75 |
| Cl11 | 0.91 | 0.250 0.200 0.530 | 0.76 | Sn4 | 2.68 |
| Cl3 | 0.91 | 0.900 0.100 0.185 | 0.77 | Sn2 | 2.65 |
| Cl22 | 0.91 | 0.750 0.775 0.893 | 0.76 | Sn5 | 2.73 |
| Cl4 | 0.91 | 0.325 0.700 0.208 | 0.79 | Sn1 | 2.75 |
| Cl13 | 0.91 | 0.500 0.725 0.560 | 0.79 | Sn3 | 2.76 |
| Cl19 | 0.91 | 0.650 0.250 0.952 | 0.84 | Cl25 | 2.63 |
| Cl20 | 0.91 | 0.575 0.250 0.863 | 0.80 | Sn6 | 2.68 |
| Cl7 | 0.91 | 0.700 0.350 0.339 | 0.77 | Pd4 | 2.85 |
| Cl16 | 0.91 | 0.025 0.375 0.673 | 0.75 | Pd6 | 2.84 |
| Cl18 | 0.91 | 0.125 0.775 0.583 | 0.79 | Sn3 | 2.74 |
| Cl9 | 0.91 | 0.800 0.750 0.250 | 0.77 | Sn1 | 2.74 |
| Cl24 | 0.91 | 0.950 0.475 0.786 | 0.76 | Sn6 | 2.71 |
| Cl6 | 0.91 | 0.300 0.475 0.113 | 0.77 | Sn2 | 2.65 |
| Cl15 | 0.91 | 0.625 0.325 0.488 | 0.77 | Sn4 | 2.69 |
| Cl1 | 0.90 | 0.075 0.150 0.268 | 0.77 | Cl3 | 2.87 |
| Cl10 | 0.90 | 0.400 0.175 0.601 | 0.79 | Cl11 | 2.73 |
| Cl25 | 0.90 | 0.350 0.450 0.982 | 0.77 | Cl5 | 2.72 |
| Pd6 | 0.71 | 0.625 0.225 0.726 | 0.53 | Cl26 | 1.96 |
| Pd4 | 0.71 | 0.300 0.200 0.393 | 0.51 | Cl17 | 1.97 |
| Pd3 | 0.71 | 0.200 0.750 0.399 | 0.55 | Cl14 | 2.03 |
| Pd2 | 0.71 | 0.775 0.350 0.024 | 0.54 | Cl5 | 1.99 |
| Pd5 | 0.71 | 0.525 0.775 0.732 | 0.57 | Cl23 | 2.01 |
| Pd1 | 0.70 | 0.850 0.825 0.065 | 0.54 | Cl8 | 2.11 |

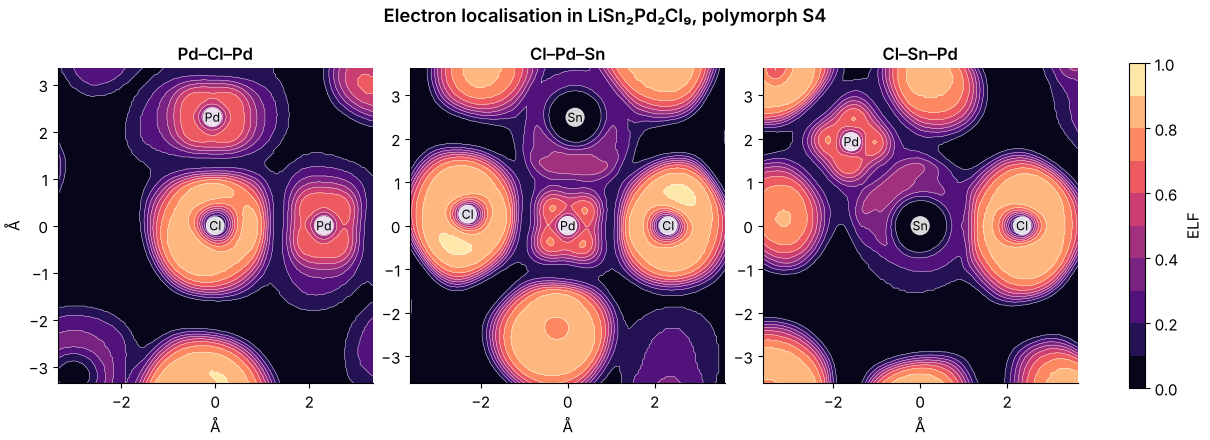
The electron localisation function of the valence electrons in planes through Pd–Cl–Pd, Cl–Pd–Sn and Cl–Sn–Pd. Atoms within 0.35 Å of a plane are labelled, and values inside their cores mean nothing. Any specks or ragged edges where the density is low are numerical noise.

VASP averages an electron's electrostatic energy in the smooth density over a small sphere round each nucleus. Between atoms of one element, a lower energy tends to bind the core electrons more tightly. It isn't a core level, which also feels exchange and correlation, and the true shape of the atom's own shells inside its sphere. So calculated core levels can split by more or less. These are VASP's values in eV, with the atoms in order of atomic number.

```
 average (electrostatic) potential at core
       1 -43.4455       2 -43.4237       3 -43.5801       4-151.3336       5-152.0742
       6-151.7540       7-151.6686       8-152.2860       9-151.5930      10-151.6129
      11-152.4821      12-151.6139      13-151.4027      14-151.8164      15-152.1675
      16-151.7009      17-152.5924      18-151.7905      19-151.6791      20-152.3641
      21-151.6771      22-151.6542      23-151.8599      24-152.2269      25-151.6865
      26-152.6512      27-151.8999      28-151.3304      29-152.4265      30-151.6298
      31-100.5869      32-100.5294      33-100.5286      34-100.7188      35-100.5867
      36-100.7813      37 -84.7473      38 -84.8214      39 -84.7953      40 -84.9074
      41 -84.7786      42 -84.9664
```

| Site | Energy at the core (eV) | Below the element's mean (eV) | Madelung potential of the Bader charges (V) | Of the nominal charges (V) |
| --- | --- | --- | --- | --- |
| Li1 | -43.446 | -0.04 | -8.52 | -13.79 |
| Li2 | -43.424 | -0.06 | -8.21 | -12.74 |
| Li3 | -43.580 | +0.10 | -8.27 | -12.56 |
| Sn1 | -84.747 | -0.09 | -11.75 | -13.67 |
| Sn2 | -84.821 | -0.01 | -11.18 | -11.90 |
| Sn3 | -84.795 | -0.04 | -11.69 | -13.00 |
| Sn4 | -84.907 | +0.07 | -10.79 | -11.81 |
| Sn5 | -84.779 | -0.06 | -12.09 | -13.06 |
| Sn6 | -84.966 | +0.13 | -10.75 | -11.41 |
| Pd1 | -100.587 | -0.04 | +0.38 | -7.26 |
| Pd2 | -100.529 | -0.09 | -0.78 | -7.86 |
| Pd3 | -100.529 | -0.09 | +0.08 | -7.95 |
| Pd4 | -100.719 | +0.10 | -0.64 | -8.09 |
| Pd5 | -100.587 | -0.04 | +0.06 | -7.42 |
| Pd6 | -100.781 | +0.16 | -0.63 | -7.52 |
| Cl1 | -151.334 | -0.55 | +6.25 | +7.22 |
| Cl2 | -152.074 | +0.19 | +4.23 | +8.40 |
| Cl3 | -151.754 | -0.13 | +5.00 | +4.44 |
| Cl4 | -151.669 | -0.22 | +5.03 | +3.93 |
| Cl5 | -152.286 | +0.40 | +3.87 | +14.49 |
| Cl6 | -151.593 | -0.29 | +4.85 | +7.16 |
| Cl7 | -151.613 | -0.28 | +6.30 | +11.03 |
| Cl8 | -152.482 | +0.59 | +4.48 | +15.19 |
| Cl9 | -151.614 | -0.27 | +4.99 | +4.72 |
| Cl10 | -151.403 | -0.49 | +6.22 | +7.89 |
| Cl11 | -151.816 | -0.07 | +5.05 | +5.11 |
| Cl12 | -152.167 | +0.28 | +4.49 | +8.89 |
| Cl13 | -151.701 | -0.19 | +4.90 | +4.55 |
| Cl14 | -152.592 | +0.70 | +4.63 | +14.86 |
| Cl15 | -151.791 | -0.10 | +4.92 | +8.13 |
| Cl16 | -151.679 | -0.21 | +6.30 | +11.68 |
| Cl17 | -152.364 | +0.48 | +4.20 | +14.40 |
| Cl18 | -151.677 | -0.21 | +5.31 | +5.71 |
| Cl19 | -151.654 | -0.23 | +5.41 | +9.66 |
| Cl20 | -151.860 | -0.03 | +4.79 | +5.26 |
| Cl21 | -152.227 | +0.34 | +4.42 | +9.27 |
| Cl22 | -151.686 | -0.20 | +4.93 | +4.94 |
| Cl23 | -152.651 | +0.76 | +4.62 | +15.44 |
| Cl24 | -151.900 | +0.01 | +5.26 | +8.67 |
| Cl25 | -151.330 | -0.56 | +6.40 | +9.96 |
| Cl26 | -152.427 | +0.54 | +4.22 | +14.95 |
| Cl27 | -151.630 | -0.26 | +5.23 | +5.64 |

The Madelung potentials are Ewald sums over point charges at the other nuclei. A higher one binds electrons more tightly, but it leaves out the atom's own charge and the shapes of its neighbours, so it need not follow small shifts. Their energy, E = ½ Σ qV, is -2.55 eV per atom with the Bader charges and -6.22 with the nominal ones.

## Thermal expansion and heat capacity of polymorph S4

The phonons here are calculated in the learned interatomic potential that was used for the structure search.

A harmonic crystal doesn't expand. A real one does because its frequencies change with strain, so that straining it can lower the phonons' free energy at the cost of some elastic energy. Two routes are taken. The first expands to first order about the static structure, which gives every direction. The second finds the least of the free energy over several volumes, which also gives the bulk modulus against temperature, but it keeps the static shape of the cell at each volume. Neither includes the change of frequency that the phonons' own amplitudes bring.

### Polymorph S4

The structure (P1, 42 atoms) was taken from DFT and relaxed again in the learned potential, since phonons need a structure at rest in the forces that are used. Its volume went from 26.425 to 26.261 Å³ per atom, a change of −0.6%, and the furthest that an atom moved within the cell was 0.112 Å. The conventional cell is then a = 6.331, b = 6.629 and c = 27.748 Å, with α = 83.5°, β = 83.7° and γ = 73.0°.

The force constants come from moving each of the 42 atoms of the primitive cell by ±0.02 Å along three axes, in a supercell of 1470 atoms. On a mesh of 12×12×2 wave vectors, which avoids Γ, the frequencies reach 11.57 THz and average 5.27 THz. The lowest is 0.11 THz, so none is imaginary.

The mesh's modes are spread as follows, per atom of the crystal. Each mode is divided among the elements by their shares of its kinetic energy.

| Frequency (THz) | All | Li | Cl | Pd | Sn |
| --- | --- | --- | --- | --- | --- |
| 0.00 to 0.39 | 0.0112 | 0.0001 | 0.0047 | 0.0030 | 0.0034 |
| 0.39 to 0.77 | 0.1086 | 0.0009 | 0.0532 | 0.0255 | 0.0290 |
| 0.77 to 1.16 | 0.1215 | 0.0013 | 0.0610 | 0.0232 | 0.0360 |
| 1.16 to 1.54 | 0.1250 | 0.0015 | 0.0697 | 0.0159 | 0.0379 |
| 1.54 to 1.93 | 0.1700 | 0.0034 | 0.1040 | 0.0253 | 0.0372 |
| 1.93 to 2.31 | 0.1655 | 0.0048 | 0.1031 | 0.0305 | 0.0271 |
| 2.31 to 2.70 | 0.1515 | 0.0036 | 0.0977 | 0.0290 | 0.0211 |
| 2.70 to 3.09 | 0.1577 | 0.0026 | 0.0960 | 0.0391 | 0.0200 |
| 3.09 to 3.47 | 0.1763 | 0.0031 | 0.1106 | 0.0415 | 0.0210 |
| 3.47 to 3.86 | 0.2087 | 0.0035 | 0.1480 | 0.0351 | 0.0220 |
| 3.86 to 4.24 | 0.1167 | 0.0043 | 0.0906 | 0.0081 | 0.0137 |
| 4.24 to 4.63 | 0.1164 | 0.0027 | 0.0967 | 0.0056 | 0.0114 |
| 4.63 to 5.01 | 0.0375 | 0.0040 | 0.0287 | 0.0017 | 0.0031 |
| 5.01 to 5.40 | 0.1086 | 0.0054 | 0.0911 | 0.0030 | 0.0092 |
| 5.40 to 5.79 | 0.0311 | 0.0027 | 0.0252 | 0.0009 | 0.0022 |
| 5.79 to 6.17 | 0.1080 | 0.0085 | 0.0781 | 0.0045 | 0.0168 |
| 6.17 to 6.56 | 0.0552 | 0.0141 | 0.0361 | 0.0013 | 0.0037 |
| 6.56 to 6.94 | 0.0284 | 0.0023 | 0.0102 | 0.0114 | 0.0045 |
| 6.94 to 7.33 | 0.0941 | 0.0151 | 0.0300 | 0.0384 | 0.0107 |
| 7.33 to 7.71 | 0.0508 | 0.0022 | 0.0220 | 0.0234 | 0.0031 |
| 7.71 to 8.10 | 0.0033 | 0.0011 | 0.0019 | 0.0000 | 0.0002 |
| 8.10 to 8.48 | 0.0620 | 0.0127 | 0.0448 | 0.0005 | 0.0041 |
| 8.48 to 8.87 | 0.1353 | 0.0126 | 0.1160 | 0.0019 | 0.0047 |
| 8.87 to 9.26 | 0.0580 | 0.0153 | 0.0407 | 0.0010 | 0.0010 |
| 9.26 to 9.64 | 0.0150 | 0.0030 | 0.0091 | 0.0004 | 0.0024 |
| 9.64 to 10.03 | 0.1430 | 0.0328 | 0.0765 | 0.0227 | 0.0109 |
| 10.03 to 10.41 | 0.1548 | 0.0200 | 0.0920 | 0.0320 | 0.0108 |
| 10.41 to 10.80 | 0.1113 | 0.0109 | 0.0752 | 0.0013 | 0.0239 |
| 10.80 to 11.18 | 0.1245 | 0.0139 | 0.0823 | 0.0015 | 0.0267 |
| 11.18 to 11.57 | 0.0499 | 0.0057 | 0.0330 | 0.0005 | 0.0107 |

#### Heat capacity and entropy

With x = hν/kT, a mode adds k·x²eˣ/(eˣ − 1)² to the heat capacity, k[x/(eˣ − 1) − ln(1 − e⁻ˣ)] to the entropy, and hν/2 + kT ln(1 − e⁻ˣ) to the free energy. These are averaged over the mesh, and given per atom. The mean square frequency is 39.08 THz², which corresponds to a Debye temperature of (h/k)·√(5⟨ν²⟩/3) = 387 K.

| T (K) | Free energy (meV) | Energy (meV) | Entropy (k) | Cv (k) | Cv (J/(g K)) |
| --- | --- | --- | --- | --- | --- |
| 0 | 32.67 | 32.67 | 0.0000 | 0.0000 | 0.0000 |
| 30 | 32.33 | 33.29 | 0.3722 | 0.6028 | 0.0904 |
| 40 | 31.92 | 33.92 | 0.5802 | 0.8509 | 0.1276 |
| 50 | 31.33 | 34.75 | 0.7942 | 1.0706 | 0.1605 |
| 75 | 29.05 | 37.56 | 1.3165 | 1.5142 | 0.2271 |
| 100 | 25.69 | 41.20 | 1.8005 | 1.8519 | 0.2777 |
| 125 | 21.32 | 45.48 | 2.2426 | 2.1079 | 0.3161 |
| 150 | 16.05 | 50.24 | 2.6446 | 2.2985 | 0.3447 |
| 200 | 3.11 | 60.72 | 3.3432 | 2.5458 | 0.3818 |
| 250 | −12.59 | 72.03 | 3.9279 | 2.6876 | 0.4030 |
| 300 | −30.62 | 83.81 | 4.4261 | 2.7739 | 0.4160 |
| 350 | −50.64 | 95.89 | 4.8582 | 2.8295 | 0.4243 |
| 400 | −72.41 | 108.16 | 5.2386 | 2.8672 | 0.4300 |
| 450 | −95.72 | 120.58 | 5.5780 | 2.8939 | 0.4339 |
| 500 | −120.43 | 133.09 | 5.8839 | 2.9133 | 0.4369 |
| 600 | −173.50 | 158.32 | 6.4176 | 2.9391 | 0.4407 |
| 700 | −230.81 | 183.72 | 6.8719 | 2.9549 | 0.4431 |
| 800 | −291.76 | 209.23 | 7.2672 | 2.9654 | 0.4447 |
| 900 | −355.92 | 234.81 | 7.6169 | 2.9725 | 0.4457 |
| 1000 | −422.93 | 260.45 | 7.9304 | 2.9777 | 0.4465 |

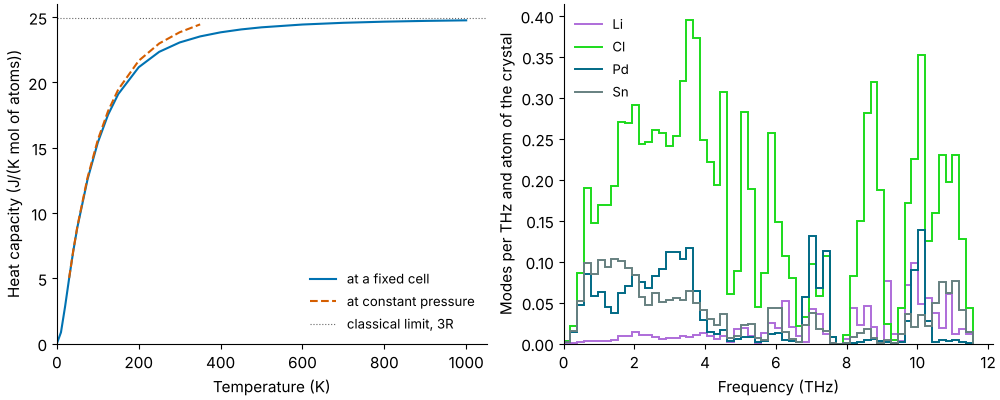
The lattice's heat capacity in S4 (left), and the density of the phonons from which it comes, divided among the elements by their shares of each mode's kinetic energy (right). The curve at constant pressure ends before the strain from warming passes 1.7% in the mean or 3% in one direction.

#### Stiffness

The cell was strained by ±0.6% in each of the six Voigt directions, with shears as engineering strains, and its atoms were relaxed each time. x, y and z are the Cartesian axes in which the conventional cell's unit vectors are a = (1.000, 0.000, 0.000), b = (0.292, 0.956, 0.000), c = (0.110, 0.084, 0.990). Stresses are in GPa, and positive in tension.

| Strain | xx | yy | zz | yz | xz | xy | Energy (meV/atom) | Largest shift (Å) |
| --- | --- | --- | --- | --- | --- | --- | --- | --- |
| +xx | 0.089 | 0.046 | 0.040 | −0.005 | −0.004 | −0.015 | 0.046 | 0.023 |
| −xx | −0.097 | −0.050 | −0.044 | 0.006 | 0.005 | 0.016 | 0.047 | 0.022 |
| +yy | 0.045 | 0.113 | 0.044 | 0.000 | −0.008 | 0.013 | 0.056 | 0.026 |
| −yy | −0.050 | −0.123 | −0.047 | 0.000 | 0.008 | −0.015 | 0.062 | 0.026 |
| +zz | 0.041 | 0.044 | 0.124 | 0.013 | −0.016 | 0.005 | 0.062 | 0.035 |
| −zz | −0.044 | −0.047 | −0.133 | −0.015 | 0.015 | −0.004 | 0.065 | 0.035 |
| +yz | −0.006 | 0.000 | 0.014 | 0.040 | 0.009 | −0.011 | 0.022 | 0.019 |
| −yz | 0.005 | 0.000 | −0.014 | −0.040 | −0.009 | 0.011 | 0.021 | 0.019 |
| +xz | −0.005 | −0.008 | −0.016 | 0.009 | 0.037 | −0.001 | 0.020 | 0.026 |
| −xz | 0.004 | 0.008 | 0.015 | −0.009 | −0.037 | 0.001 | 0.020 | 0.028 |
| +xy | −0.016 | 0.013 | 0.004 | −0.011 | −0.001 | 0.032 | 0.018 | 0.016 |
| −xy | 0.014 | −0.015 | −0.005 | 0.011 | 0.001 | −0.032 | 0.018 | 0.016 |

Each column of the stiffness is the difference between two such stresses over 0.012. So C₁₁ = (0.089 − (−0.097))/0.012 = 15.5 GPa. Making the matrix symmetric and giving it the relaxed structure's symmetry changes no entry by more than 0.1 GPa.

| C (GPa) | xx | yy | zz | yz | xz | xy |
| --- | --- | --- | --- | --- | --- | --- |
| xx | 15.5 | 7.9 | 7.0 | −0.9 | −0.7 | −2.6 |
| yy | 7.9 | 19.6 | 7.6 | 0.0 | −1.3 | 2.3 |
| zz | 7.0 | 7.6 | 21.4 | 2.3 | −2.6 | 0.8 |
| yz | −0.9 | 0.0 | 2.3 | 6.7 | 1.5 | −1.8 |
| xz | −0.7 | −1.3 | −2.6 | 1.5 | 6.2 | −0.2 |
| xy | −2.6 | 2.3 | 0.8 | −1.8 | −0.2 | 5.4 |

Its least eigenvalue is 1.9 GPa, so it resists every strain. Its inverse is the compliance S, and one over the sum of S's upper left nine entries is the static bulk modulus under even pressure, 10.7 GPa.

#### Grüneisen parameters

The force constants were calculated again in each of the twelve strained cells. A mode with eigenvector e and angular frequency ω then has γᵢ = −⟨e|∂D/∂εᵢ|e⟩/(2ω²) = −∂ln ω/∂εᵢ, where D is the dynamical matrix, and its volume parameter is the mean of γ along x, y and z. The optical modes at Γ are these. Modes within 0.005 THz share their mean. No separate long-range electric term is added to the phonons, so the splitting of longitudinal from transverse optical modes is missing at Γ and rough near it.

| Mode | THz | Mostly | γ xx | γ yy | γ zz | γ volume |
| --- | --- | --- | --- | --- | --- | --- |
| 4 | 0.36 | Cl 41% | 5.23 | 0.38 | −0.29 | 1.77 |
| 5 | 0.38 | Cl 41% | 3.06 | 1.59 | 0.86 | 1.84 |
| 6 | 0.47 | Cl 38% | 3.85 | 1.99 | 4.72 | 3.52 |
| 7 | 0.52 | Cl 41% | 1.39 | 1.59 | 4.01 | 2.33 |
| 8 | 0.81 | Cl 50% | 2.45 | 2.76 | 4.29 | 3.17 |
| 9 | 0.85 | Cl 47% | 1.96 | 2.11 | 3.07 | 2.38 |
| 10 | 0.86 | Cl 62% | 3.91 | 3.18 | 0.81 | 2.63 |
| 11 | 0.90 | Cl 53% | 2.66 | 2.84 | 1.86 | 2.45 |
| 12 | 0.95 | Cl 64% | 2.36 | 2.86 | 1.12 | 2.12 |
| 13 | 1.22 | Cl 61% | 1.88 | 1.95 | 1.65 | 1.82 |
| 14 | 1.27 | Cl 55% | 0.96 | 0.31 | 1.20 | 0.83 |
| 15 | 1.35 | Cl 57% | 0.79 | 0.52 | 1.86 | 1.05 |
| 16 | 1.51 | Cl 68% | 3.01 | 2.16 | 0.65 | 1.94 |
| 17 | 1.57 | Cl 62% | 2.36 | 2.31 | 2.11 | 2.26 |
| 18 | 1.66 | Cl 81% | 1.28 | 1.90 | 1.26 | 1.48 |
| 19 | 1.71 | Cl 73% | 0.98 | 1.78 | 1.22 | 1.33 |
| 20 | 1.75 | Cl 69% | 1.73 | 3.18 | −0.31 | 1.53 |
| 21 | 1.79 | Cl 70% | 1.00 | 1.56 | 1.86 | 1.48 |
| 22 | 1.82 | Cl 64% | 1.27 | 1.96 | 0.51 | 1.24 |
| 23 | 2.07 | Cl 57% | 0.99 | 1.98 | 0.24 | 1.07 |
| 24 | 2.10 | Cl 48% | 0.91 | 1.72 | 0.20 | 0.94 |
| 25 | 2.16 | Cl 66% | 1.42 | 1.79 | 0.43 | 1.21 |
| 26 | 2.17 | Cl 58% | 1.46 | 1.67 | 0.58 | 1.23 |
| 27 | 2.22 | Cl 65% | 1.34 | 1.53 | 0.62 | 1.17 |
| 28 | 2.26 | Cl 52% | 0.99 | 1.69 | −0.19 | 0.83 |
| 29 | 2.32 | Cl 64% | 0.98 | 1.23 | 0.36 | 0.86 |
| 30 | 2.36 | Cl 63% | 0.67 | 1.05 | 0.44 | 0.72 |
| 31 | 2.39 | Cl 62% | 1.40 | 1.79 | 0.70 | 1.30 |
| 32 | 2.48 | Cl 80% | 2.77 | 4.00 | 0.33 | 2.37 |
| 33 | 2.52 | Cl 61% | 1.22 | 1.97 | 0.49 | 1.23 |
| 34 | 2.55 | Cl 48% | 0.90 | 0.87 | 0.27 | 0.68 |
| 35 | 2.64 | Cl 67% | 0.41 | 0.75 | 0.10 | 0.42 |
| 36 | 2.73 | Cl 50% | 0.80 | 1.32 | 0.88 | 1.00 |
| 37 | 2.75 | Cl 74% | 0.97 | 1.38 | 0.85 | 1.07 |
| 38 | 2.80 | Cl 67% | 0.94 | 1.31 | 0.87 | 1.04 |
| 39 | 2.83 | Cl 72% | 0.60 | 0.89 | 0.70 | 0.73 |
| 40 | 2.92 | Cl 69% | 1.11 | 1.01 | 0.37 | 0.83 |
| 41 | 2.95 | Cl 65% | 0.97 | 1.37 | 0.38 | 0.91 |
| 42 | 3.03 | Cl 74% | 0.86 | 1.14 | 0.37 | 0.79 |
| 43 | 3.08 | Cl 65% | 0.34 | 0.60 | 0.60 | 0.52 |
| 44 | 3.10 | Cl 64% | 0.31 | 0.58 | 0.51 | 0.47 |
| 45 | 3.16 | Cl 73% | 0.83 | 1.07 | 0.99 | 0.96 |
| 46 | 3.22 | Cl 74% | 0.54 | 0.24 | 0.37 | 0.38 |
| 47 | 3.26 | Cl 68% | 0.46 | 0.38 | 0.45 | 0.43 |
| 48 | 3.31 | Cl 63% | 0.52 | 1.03 | 0.70 | 0.75 |
| 49 | 3.36 | Cl 67% | 0.82 | 0.67 | 0.56 | 0.68 |
| 50 | 3.41 | Cl 52% | 0.49 | 1.20 | 0.60 | 0.76 |
| 51 | 3.43 | Cl 56% | 0.65 | 0.74 | 0.49 | 0.62 |
| 52 | 3.53 | Cl 64% | 0.56 | 0.74 | 0.02 | 0.44 |
| 53 | 3.58 | Pd 49% | 0.00 | 0.09 | −0.01 | 0.03 |
| 54 | 3.61 | Cl 63% | 0.29 | 0.34 | 0.27 | 0.30 |
| 55 | 3.65 | Cl 58% | 0.42 | 0.47 | 0.54 | 0.47 |
| 56 | 3.69 | Cl 63% | 0.39 | 0.42 | 0.28 | 0.36 |
| 57 | 3.70 | Cl 81% | 0.41 | 0.48 | 0.41 | 0.43 |
| 58 | 3.76 | Cl 78% | 0.16 | 0.41 | 0.00 | 0.19 |
| 59 | 3.80 | Cl 78% | 0.39 | 0.57 | 0.40 | 0.45 |
| 60 | 3.84 | Cl 63% | 0.23 | 0.27 | 0.61 | 0.37 |
| 61 | 3.94 | Cl 66% | 0.64 | 0.61 | 0.23 | 0.49 |
| 62 | 4.05 | Cl 79% | 0.68 | 0.49 | 0.56 | 0.58 |
| 63 | 4.16 | Cl 76% | 0.66 | 0.49 | 0.52 | 0.56 |
| 64 | 4.24 | Cl 86% | 0.48 | 0.73 | 0.34 | 0.52 |
| 65 | 4.33 | Cl 81% | 0.66 | 0.75 | 0.46 | 0.62 |
| 66 | 4.43 | Cl 80% | 0.31 | 0.50 | 0.25 | 0.35 |
| 67 | 4.50 | Cl 83% | 0.33 | 0.52 | 0.39 | 0.42 |
| 68 | 4.53 | Cl 85% | 0.44 | 0.02 | 0.50 | 0.32 |
| 69 | 4.60 | Cl 82% | 0.30 | 0.43 | 0.43 | 0.39 |
| 70 | 4.87 | Cl 71% | 0.55 | 2.87 | −0.15 | 1.09 |
| 71 | 5.03 | Cl 79% | 0.72 | 1.65 | 1.03 | 1.13 |
| 72 | 5.12 | Cl 86% | 0.55 | 1.02 | 1.04 | 0.87 |
| 73 | 5.27 | Cl 83% | 0.11 | 0.09 | 0.84 | 0.35 |
| 74 | 5.41 | Cl 81% | −0.04 | 0.24 | 0.77 | 0.33 |
| 75 | 5.49 | Cl 83% | −0.03 | 0.28 | 0.48 | 0.24 |
| 76 | 5.80 | Cl 83% | 0.34 | 0.83 | 0.53 | 0.57 |
| 77 | 5.80 | Cl 86% | 0.35 | 0.97 | 0.44 | 0.59 |
| 78 | 5.85 | Cl 53% | 0.48 | 2.67 | 0.19 | 1.11 |
| 79 | 5.91 | Cl 75% | 0.14 | 0.28 | 0.58 | 0.33 |
| 80 | 6.10 | Cl 51% | −0.28 | 3.58 | −0.32 | 0.99 |
| 81 | 6.19 | Cl 66% | 0.00 | 0.85 | 0.24 | 0.37 |
| 82 | 6.24 | Cl 71% | 0.10 | 0.07 | 0.41 | 0.19 |
| 83 | 6.44 | Cl 90% | 0.94 | 1.43 | 0.33 | 0.90 |
| 84 | 6.92 | Pd 51% | 0.03 | −0.05 | 0.43 | 0.14 |
| 85 | 6.96 | Li 67% | −0.59 | −0.18 | 1.66 | 0.30 |
| 86 | 7.04 | Pd 52% | −0.07 | 0.10 | 0.67 | 0.23 |
| 87 | 7.08 | Pd 50% | −0.01 | 0.20 | 0.76 | 0.32 |
| 88 | 7.33 | Pd 52% | 0.10 | −0.05 | 0.73 | 0.26 |
| 89 | 7.50 | Pd 51% | 0.24 | −0.01 | 0.39 | 0.21 |
| 90 | 7.54 | Pd 50% | 0.19 | −0.03 | 0.36 | 0.17 |
| 91 | 8.15 | Cl 81% | 0.57 | 0.51 | 0.10 | 0.39 |
| 92 | 8.25 | Cl 79% | 0.10 | 0.33 | 0.17 | 0.20 |
| 93 | 8.34 | Cl 81% | 0.10 | 0.38 | 0.19 | 0.22 |
| 94 | 8.51 | Cl 67% | 0.44 | 0.01 | 0.28 | 0.24 |
| 95 | 8.53 | Cl 64% | 0.49 | 0.19 | 0.36 | 0.35 |
| 96 | 8.54 | Cl 98% | 0.51 | 1.12 | −0.04 | 0.53 |
| 97 | 8.55 | Cl 84% | 0.34 | 0.36 | 0.19 | 0.30 |
| 98 | 8.77 | Cl 98% | 0.28 | −0.41 | 0.03 | −0.04 |
| 99 | 8.81 | Cl 99% | 0.41 | −0.17 | −0.11 | 0.04 |
| 100 | 8.81 | Cl 99% | 0.41 | −0.17 | −0.11 | 0.04 |
| 101 | 9.34 | Li 75% | 0.42 | −0.80 | 0.78 | 0.13 |
| 102 | 9.62 | Cl 74% | 0.18 | 0.36 | 0.46 | 0.33 |
| 103 | 9.64 | Cl 75% | 0.16 | 0.32 | 0.42 | 0.30 |
| 104 | 9.86 | Cl 63% | 0.12 | 0.19 | 0.08 | 0.13 |
| 105 | 9.88 | Li 64% | 0.24 | −0.19 | 0.10 | 0.05 |
| 106 | 9.95 | Li 62% | 0.29 | −0.02 | 0.10 | 0.12 |
| 107 | 10.00 | Cl 70% | 0.13 | 0.09 | 0.17 | 0.13 |
| 108 | 10.04 | Cl 63% | 0.11 | −0.26 | −0.07 | −0.07 |
| 109 | 10.06 | Cl 63% | 0.13 | −0.07 | −0.06 | 0.00 |
| 110 | 10.08 | Cl 60% | 0.23 | 0.18 | −0.10 | 0.10 |
| 111 | 10.09 | Cl 61% | 0.22 | 0.30 | −0.10 | 0.14 |
| 112 | 10.21 | Cl 63% | 0.36 | 0.23 | 0.04 | 0.21 |
| 113 | 10.22 | Li 59% | 0.11 | 0.21 | 1.89 | 0.74 |
| 114 | 10.32 | Cl 65% | 0.16 | 0.18 | 0.59 | 0.31 |
| 115 | 10.49 | Cl 71% | 0.09 | 0.14 | 0.28 | 0.17 |
| 116 | 10.54 | Cl 70% | 0.05 | 0.11 | 0.26 | 0.14 |
| 117 | 10.62 | Cl 68% | 0.04 | 0.10 | 0.34 | 0.16 |
| 118 | 10.72 | Cl 48% | 0.08 | 0.04 | 0.98 | 0.37 |
| 119 | 10.76 | Cl 68% | 0.15 | 0.12 | 0.53 | 0.26 |
| 120 | 10.85 | Cl 62% | 0.16 | 0.08 | 0.62 | 0.29 |
| 121 | 10.91 | Cl 73% | 0.09 | 0.03 | 0.26 | 0.13 |
| 122 | 11.01 | Cl 73% | 0.15 | 0.13 | 0.29 | 0.19 |
| 123 | 11.04 | Cl 72% | 0.15 | 0.13 | 0.22 | 0.17 |
| 124 | 11.14 | Cl 69% | 0.18 | 0.06 | 0.15 | 0.13 |
| 125 | 11.27 | Cl 67% | 0.17 | −0.06 | 0.34 | 0.15 |
| 126 | 11.32 | Cl 63% | 0.17 | −0.03 | 0.49 | 0.21 |

Over the whole mesh, with the branches numbered by frequency at each wave vector:

| Branch | Range (THz) | Mean γ | Its standard deviation | Heat capacity at 300 K (k) | Mostly |
| --- | --- | --- | --- | --- | --- |
| 1 | 0.11 to 0.66 | 3.27 | 1.09 | 0.999 | Cl 50% |
| 2 | 0.14 to 0.71 | 3.40 | 0.92 | 0.999 | Cl 49% |
| 3 | 0.26 to 0.73 | 2.92 | 0.85 | 0.999 | Cl 51% |
| 4 | 0.29 to 0.99 | 2.98 | 0.85 | 0.999 | Cl 49% |
| 5 | 0.37 to 1.02 | 2.80 | 0.64 | 0.999 | Cl 48% |
| 6 | 0.44 to 1.07 | 2.70 | 0.63 | 0.999 | Cl 48% |
| 7 | 0.54 to 1.10 | 2.71 | 0.57 | 0.998 | Cl 47% |
| 8 | 0.65 to 1.15 | 2.54 | 0.62 | 0.998 | Cl 47% |
| 9 | 0.79 to 1.20 | 2.40 | 0.37 | 0.998 | Cl 50% |
| 10 | 0.87 to 1.25 | 2.25 | 0.23 | 0.997 | Cl 52% |
| 11 | 0.91 to 1.28 | 2.19 | 0.23 | 0.997 | Cl 53% |
| 12 | 0.96 to 1.33 | 2.07 | 0.26 | 0.997 | Cl 54% |
| 13 | 1.21 to 1.40 | 1.78 | 0.25 | 0.996 | Cl 59% |
| 14 | 1.29 to 1.49 | 1.54 | 0.24 | 0.996 | Cl 56% |
| 15 | 1.35 to 1.55 | 1.77 | 0.32 | 0.995 | Cl 55% |
| 16 | 1.46 to 1.63 | 1.49 | 0.40 | 0.995 | Cl 61% |
| 17 | 1.55 to 1.66 | 1.51 | 0.34 | 0.995 | Cl 61% |
| 18 | 1.63 to 1.70 | 1.50 | 0.37 | 0.994 | Cl 63% |
| 19 | 1.68 to 1.75 | 1.40 | 0.28 | 0.994 | Cl 62% |
| 20 | 1.72 to 1.81 | 1.39 | 0.21 | 0.993 | Cl 62% |
| 21 | 1.76 to 1.86 | 1.33 | 0.23 | 0.993 | Cl 61% |
| 22 | 1.81 to 1.90 | 1.28 | 0.22 | 0.993 | Cl 61% |
| 23 | 1.86 to 2.06 | 1.26 | 0.17 | 0.992 | Cl 59% |
| 24 | 1.91 to 2.09 | 1.19 | 0.16 | 0.992 | Cl 58% |
| 25 | 1.95 to 2.16 | 1.14 | 0.16 | 0.991 | Cl 62% |
| 26 | 1.98 to 2.19 | 1.20 | 0.22 | 0.991 | Cl 64% |
| 27 | 2.00 to 2.24 | 1.03 | 0.28 | 0.990 | Cl 65% |
| 28 | 2.06 to 2.28 | 0.96 | 0.18 | 0.990 | Cl 63% |
| 29 | 2.18 to 2.34 | 0.98 | 0.15 | 0.989 | Cl 64% |
| 30 | 2.27 to 2.38 | 0.99 | 0.17 | 0.989 | Cl 64% |
| 31 | 2.30 to 2.44 | 1.04 | 0.19 | 0.988 | Cl 66% |
| 32 | 2.38 to 2.50 | 1.09 | 0.33 | 0.987 | Cl 68% |
| 33 | 2.43 to 2.55 | 0.99 | 0.16 | 0.987 | Cl 63% |
| 34 | 2.52 to 2.60 | 0.97 | 0.16 | 0.986 | Cl 62% |
| 35 | 2.58 to 2.67 | 0.76 | 0.20 | 0.985 | Cl 64% |
| 36 | 2.63 to 2.73 | 0.87 | 0.22 | 0.985 | Cl 63% |
| 37 | 2.68 to 2.78 | 0.75 | 0.12 | 0.984 | Cl 66% |
| 38 | 2.75 to 2.82 | 0.74 | 0.12 | 0.984 | Cl 64% |
| 39 | 2.80 to 2.89 | 0.74 | 0.09 | 0.983 | Cl 61% |
| 40 | 2.87 to 2.94 | 0.63 | 0.25 | 0.982 | Cl 59% |
| 41 | 2.91 to 3.01 | 0.52 | 0.22 | 0.982 | Cl 59% |
| 42 | 2.97 to 3.04 | 0.65 | 0.17 | 0.981 | Cl 61% |
| 43 | 3.01 to 3.13 | 0.50 | 0.13 | 0.980 | Cl 55% |
| 44 | 3.06 to 3.17 | 0.39 | 0.18 | 0.979 | Cl 55% |
| 45 | 3.09 to 3.26 | 0.42 | 0.17 | 0.979 | Cl 56% |
| 46 | 3.22 to 3.33 | 0.65 | 0.19 | 0.978 | Cl 69% |
| 47 | 3.25 to 3.39 | 0.55 | 0.12 | 0.977 | Cl 67% |
| 48 | 3.31 to 3.45 | 0.59 | 0.13 | 0.976 | Cl 67% |
| 49 | 3.36 to 3.47 | 0.67 | 0.14 | 0.975 | Cl 66% |
| 50 | 3.41 to 3.49 | 0.57 | 0.10 | 0.975 | Cl 66% |
| 51 | 3.44 to 3.54 | 0.53 | 0.13 | 0.974 | Cl 63% |
| 52 | 3.52 to 3.57 | 0.36 | 0.09 | 0.974 | Cl 68% |
| 53 | 3.56 to 3.60 | 0.42 | 0.17 | 0.973 | Cl 65% |
| 54 | 3.59 to 3.66 | 0.48 | 0.11 | 0.973 | Cl 66% |
| 55 | 3.61 to 3.71 | 0.48 | 0.13 | 0.972 | Cl 72% |
| 56 | 3.63 to 3.77 | 0.60 | 0.21 | 0.971 | Cl 75% |
| 57 | 3.71 to 3.79 | 0.47 | 0.15 | 0.970 | Cl 75% |
| 58 | 3.76 to 3.88 | 0.32 | 0.08 | 0.970 | Cl 76% |
| 59 | 3.79 to 3.92 | 0.47 | 0.12 | 0.969 | Cl 76% |
| 60 | 3.84 to 4.00 | 0.54 | 0.17 | 0.968 | Cl 75% |
| 61 | 3.93 to 4.02 | 0.76 | 0.19 | 0.967 | Cl 73% |
| 62 | 4.03 to 4.10 | 0.49 | 0.07 | 0.966 | Cl 81% |
| 63 | 4.04 to 4.18 | 0.61 | 0.12 | 0.964 | Cl 81% |
| 64 | 4.14 to 4.30 | 0.58 | 0.15 | 0.963 | Cl 81% |
| 65 | 4.28 to 4.36 | 0.51 | 0.06 | 0.961 | Cl 83% |
| 66 | 4.33 to 4.49 | 0.53 | 0.07 | 0.959 | Cl 82% |
| 67 | 4.46 to 4.56 | 0.48 | 0.08 | 0.958 | Cl 84% |
| 68 | 4.51 to 4.60 | 0.45 | 0.07 | 0.957 | Cl 83% |
| 69 | 4.58 to 4.68 | 0.54 | 0.09 | 0.955 | Cl 83% |
| 70 | 4.82 to 4.96 | 1.02 | 0.08 | 0.951 | Cl 73% |
| 71 | 5.02 to 5.05 | 0.79 | 0.18 | 0.948 | Cl 84% |
| 72 | 5.08 to 5.13 | 0.72 | 0.17 | 0.946 | Cl 85% |
| 73 | 5.10 to 5.28 | 0.50 | 0.16 | 0.945 | Cl 85% |
| 74 | 5.31 to 5.42 | 0.44 | 0.07 | 0.941 | Cl 82% |
| 75 | 5.33 to 5.48 | 0.48 | 0.09 | 0.940 | Cl 83% |
| 76 | 5.70 to 5.80 | 0.58 | 0.03 | 0.932 | Cl 81% |
| 77 | 5.79 to 5.83 | 0.41 | 0.08 | 0.931 | Cl 78% |
| 78 | 5.83 to 5.91 | 0.48 | 0.12 | 0.930 | Cl 84% |
| 79 | 5.88 to 6.02 | 0.51 | 0.27 | 0.928 | Cl 62% |
| 80 | 6.01 to 6.12 | 0.24 | 0.15 | 0.925 | Cl 69% |
| 81 | 6.10 to 6.30 | 0.74 | 0.25 | 0.922 | Cl 63% |
| 82 | 6.15 to 6.44 | 0.87 | 0.18 | 0.920 | Cl 56% |
| 83 | 6.38 to 6.68 | 0.89 | 0.03 | 0.914 | Cl 74% |
| 84 | 6.91 to 6.95 | 0.16 | 0.02 | 0.904 | Pd 50% |
| 85 | 6.95 to 7.03 | 0.24 | 0.02 | 0.902 | Pd 38% |
| 86 | 7.03 to 7.09 | 0.29 | 0.03 | 0.900 | Pd 48% |
| 87 | 7.07 to 7.26 | 0.28 | 0.03 | 0.898 | Cl 33% |
| 88 | 7.23 to 7.36 | 0.28 | 0.03 | 0.894 | Pd 42% |
| 89 | 7.42 to 7.50 | 0.21 | 0.01 | 0.889 | Pd 49% |
| 90 | 7.44 to 7.54 | 0.19 | 0.02 | 0.889 | Pd 46% |
| 91 | 8.07 to 8.29 | 0.41 | 0.05 | 0.869 | Cl 57% |
| 92 | 8.23 to 8.59 | 0.23 | 0.03 | 0.862 | Cl 77% |
| 93 | 8.32 to 8.64 | 0.24 | 0.04 | 0.860 | Cl 81% |
| 94 | 8.35 to 8.66 | 0.29 | 0.07 | 0.858 | Cl 78% |
| 95 | 8.44 to 8.80 | 0.24 | 0.08 | 0.855 | Cl 89% |
| 96 | 8.45 to 8.85 | 0.25 | 0.09 | 0.854 | Cl 90% |
| 97 | 8.53 to 8.87 | 0.26 | 0.12 | 0.853 | Cl 74% |
| 98 | 8.70 to 9.05 | −0.01 | 0.11 | 0.848 | Cl 97% |
| 99 | 8.72 to 9.05 | 0.00 | 0.10 | 0.848 | Cl 97% |
| 100 | 8.77 to 9.06 | 0.06 | 0.04 | 0.846 | Cl 96% |
| 101 | 9.09 to 9.33 | 0.25 | 0.06 | 0.838 | Li 72% |
| 102 | 9.62 to 9.68 | 0.34 | 0.02 | 0.823 | Cl 65% |
| 103 | 9.63 to 9.76 | 0.27 | 0.03 | 0.822 | Cl 73% |
| 104 | 9.77 to 9.87 | 0.30 | 0.14 | 0.818 | Li 50% |
| 105 | 9.78 to 9.91 | 0.12 | 0.09 | 0.816 | Cl 50% |
| 106 | 9.89 to 9.95 | −0.06 | 0.08 | 0.814 | Li 42% |
| 107 | 9.94 to 10.04 | 0.03 | 0.06 | 0.812 | Cl 63% |
| 108 | 9.96 to 10.05 | 0.05 | 0.08 | 0.811 | Cl 60% |
| 109 | 9.99 to 10.13 | 0.14 | 0.09 | 0.809 | Cl 62% |
| 110 | 9.99 to 10.15 | 0.18 | 0.06 | 0.808 | Cl 61% |
| 111 | 10.05 to 10.23 | 0.21 | 0.08 | 0.807 | Cl 61% |
| 112 | 10.09 to 10.25 | 0.24 | 0.04 | 0.805 | Cl 61% |
| 113 | 10.13 to 10.32 | 0.27 | 0.12 | 0.804 | Cl 60% |
| 114 | 10.25 to 10.39 | 0.46 | 0.07 | 0.801 | Cl 51% |
| 115 | 10.44 to 10.60 | 0.32 | 0.07 | 0.794 | Cl 61% |
| 116 | 10.47 to 10.62 | 0.25 | 0.05 | 0.793 | Cl 67% |
| 117 | 10.56 to 10.68 | 0.19 | 0.03 | 0.790 | Cl 70% |
| 118 | 10.62 to 10.74 | 0.17 | 0.05 | 0.788 | Cl 70% |
| 119 | 10.62 to 10.86 | 0.12 | 0.12 | 0.786 | Cl 69% |
| 120 | 10.81 to 10.96 | 0.41 | 0.13 | 0.781 | Cl 48% |
| 121 | 10.89 to 11.00 | 0.17 | 0.08 | 0.779 | Cl 69% |
| 122 | 10.94 to 11.13 | 0.13 | 0.04 | 0.777 | Cl 72% |
| 123 | 11.02 to 11.18 | 0.14 | 0.02 | 0.775 | Cl 71% |
| 124 | 11.06 to 11.27 | 0.14 | 0.02 | 0.772 | Cl 71% |
| 125 | 11.11 to 11.43 | 0.19 | 0.04 | 0.768 | Cl 66% |
| 126 | 11.23 to 11.57 | 0.18 | 0.06 | 0.764 | Cl 66% |

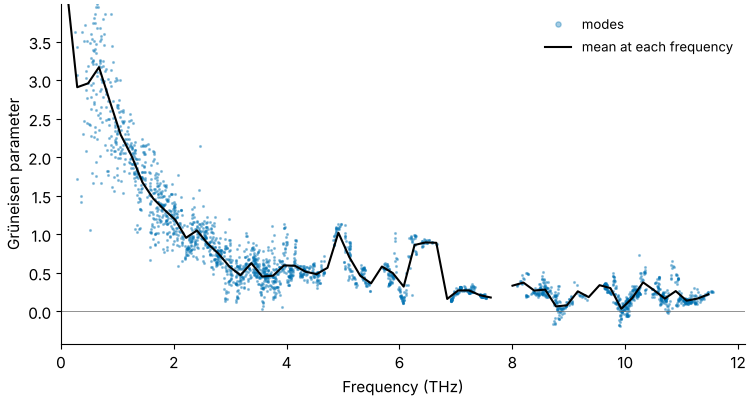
The volume Grüneisen parameters of 2,500 modes of S4 picked at random from the mesh, of which 12 lie outside the plot. A positive one softens as the crystal swells. Modes with a negative one hold 2.0% of the heat capacity at 300 K.

#### Expansion to first order

Warming at a fixed cell builds up a thermal pressure, positive in compression, whose slope with temperature is Σ c·γᵢ/V over the modes, where c is a mode's heat capacity. Letting the cell yield turns that into α = S·Σ c·γ/V. At 300 K, Cv = 2.7739 k per atom and V = 26.261 Å³ per atom, so Cv/V = 1.4584 MPa/K.

| Direction | γ, weighted by heat capacity | Thermal pressure's slope (MPa/K) | α (10⁻⁶/K) |
| --- | --- | --- | --- |
| xx | 0.860 | 1.254 | 72.13 |
| yy | 1.062 | 1.549 | 48.62 |
| zz | 0.507 | 0.740 | −12.34 |
| yz | 0.044 | 0.064 | 37.55 |
| xz | −0.029 | −0.042 | −0.73 |
| xy | 0.079 | 0.115 | 49.01 |

The first three add up to a volume coefficient of 108.4×10⁻⁶/K, and the shears are engineering strains. The tensor's principal values are −18.3, 38.1, 88.5×10⁻⁶/K. Zero-point motion alone swells the static cell by 0.70% in volume. The heat capacity at constant pressure adds T·V·α·C·α, which is 0.0940 k per atom at 300 K.

| T (K) | γ = αBV/Cv | α along a (10⁻⁶/K) | along b | along c | α volume | Volume over the static one (%) | Cp (J/(K mol of atoms)) |
| --- | --- | --- | --- | --- | --- | --- | --- |
| 30 | 1.818 | 46.11 | 34.83 | −11.73 | 53.84 | 0.781 | 5.035 |
| 40 | 1.561 | 53.56 | 41.63 | −12.08 | 65.27 | 0.841 | 7.119 |
| 50 | 1.400 | 58.28 | 46.63 | −12.00 | 73.63 | 0.911 | 8.969 |
| 75 | 1.167 | 64.29 | 54.45 | −11.22 | 86.79 | 1.113 | 12.725 |
| 100 | 1.036 | 67.05 | 58.52 | −10.34 | 94.21 | 1.340 | 15.605 |
| 125 | 0.954 | 68.67 | 60.74 | −9.59 | 98.81 | 1.582 | 17.806 |
| 150 | 0.902 | 69.74 | 62.03 | −8.99 | 101.84 | 1.833 | 19.464 |
| 200 | 0.843 | 71.02 | 63.36 | −8.18 | 105.40 | 2.352 | 21.665 |
| 250 | 0.813 | 71.72 | 63.97 | −7.70 | 107.29 | 2.884 | 22.986 |
| 300 | 0.796 | 72.14 | 64.31 | −7.40 | 108.41 | 3.423 | 23.844 |
| 350 | 0.785 | 72.41 | 64.50 | −7.20 | 109.11 | 3.967 | 24.447 |

Under 30 K the mesh is too coarse for the few modes that count. By 400 K the strain from warming has passed 1.7% in the mean or 3% in one direction, and a theory of first order gives no value.

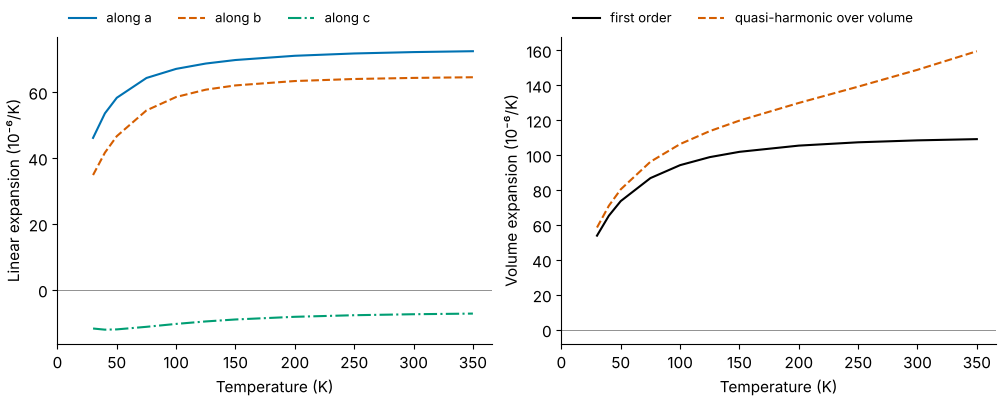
The coefficients of thermal expansion of S4, along the conventional cell's axes to first order (left) and of its volume (right). The first-order curves end before the strain from warming passes 1.7% in the mean or 3% in one direction. The quasi-harmonic curve ends where its least free energy leaves the volumes in the fit, or at 1,000 K.

#### The quasi-harmonic approximation over volume

At each of these volumes the cell's shape and the atoms were relaxed in the static potential, and the phonons were calculated again. Energies are in meV per atom, the static one being measured from the static minimum.

| Change (%) | Volume (Å³/atom) | Static energy | Static pressure (GPa) | Lowest mode (THz) | Mean (THz) | Phonons' free energy at 0 K | 300 K | 600 K | 900 K | In the fit |
| --- | --- | --- | --- | --- | --- | --- | --- | --- | --- | --- |
| −3.5 | 25.341 | 1.22 | 0.451 | 0.13 | 5.345 | 33.16 | −28.47 | −169.30 | −349.66 | yes |
| −2.0 | 25.735 | 0.38 | 0.238 | 0.12 | 5.310 | 32.94 | −29.38 | −171.07 | −352.30 | yes |
| −1.0 | 25.998 | 0.09 | 0.113 | 0.12 | 5.286 | 32.79 | −30.10 | −172.49 | −354.42 | yes |
| 0.0 | 26.261 | 0.00 | 0.000 | 0.12 | 5.267 | 32.67 | −30.62 | −173.49 | −355.92 | yes |
| 1.0 | 26.523 | 0.08 | −0.101 | 0.11 | 5.247 | 32.55 | −31.22 | −174.69 | −357.70 | yes |
| 2.0 | 26.786 | 0.32 | −0.190 | 0.10 | 5.228 | 32.43 | −31.87 | −175.95 | −359.58 | yes |
| 3.5 | 27.180 | 0.94 | −0.304 | 0.09 | 5.206 | 32.30 | −32.72 | −177.63 | −362.09 | yes |
| 5.0 | 27.574 | 1.80 | −0.394 | 0.08 | 5.189 | 32.19 | −33.52 | −179.21 | −364.45 | yes |
| 7.0 | 28.099 | 3.25 | −0.483 | 0.04 | 5.175 | 32.10 | −34.54 | −181.24 | −367.50 | no |
| 9.5 | 28.755 | 5.37 | −0.544 | 0.07i | 5.179 | 32.13 | −35.35 | −182.88 | −369.94 | no |

Modes that are imaginary or under 0.1 THz are left out of the sums, and take their entropy with them. So the fit uses the longest run of volumes round the static one in which a real lowest mode keeps a third of its frequency, the share that is left out changes by under 0.05%, the cell relaxed, and the results lie on smooth curves.

The static energy is fitted by a third-order Birch–Murnaghan curve, which gives the calculated pressures within 0.01 GPa, and the phonons' free energy by a parabola, which misses it at 300 K by at most 0.062 meV per atom. Their sum F is least at the equilibrium volume. There B = V·∂²F/∂V², α = (∂s/∂V)/B with s the entropy, and Cp = Cv + T·V·B·α².

| T (K) | Volume (Å³/atom) | B (GPa) | α volume (10⁻⁶/K) | The same to first order | Cp (J/(K mol of atoms)) |
| --- | --- | --- | --- | --- | --- |
| 0 | 26.4407 | 10.5 | 0.0 | 0.0 | 0.000 |
| 50 | 26.5010 | 10.2 | 80.4 | 73.6 | 9.014 |
| 75 | 26.5601 | 9.9 | 96.2 | 86.8 | 12.756 |
| 100 | 26.6277 | 9.6 | 106.3 | 94.2 | 15.624 |
| 125 | 26.7008 | 9.4 | 113.7 | 98.8 | 17.817 |
| 150 | 26.7789 | 9.1 | 119.7 | 101.8 | 19.470 |
| 200 | 26.9469 | 8.5 | 129.8 | 105.4 | 21.669 |
| 250 | 27.1288 | 8.0 | 139.2 | 107.3 | 23.004 |
| 300 | 27.3246 | 7.4 | 148.8 | 108.4 | 23.895 |
| 350 | 27.5356 | 6.8 | 159.5 | 109.1 | 24.551 |

By 400 K the least free energy has left the volumes in the fit, and no value is given.

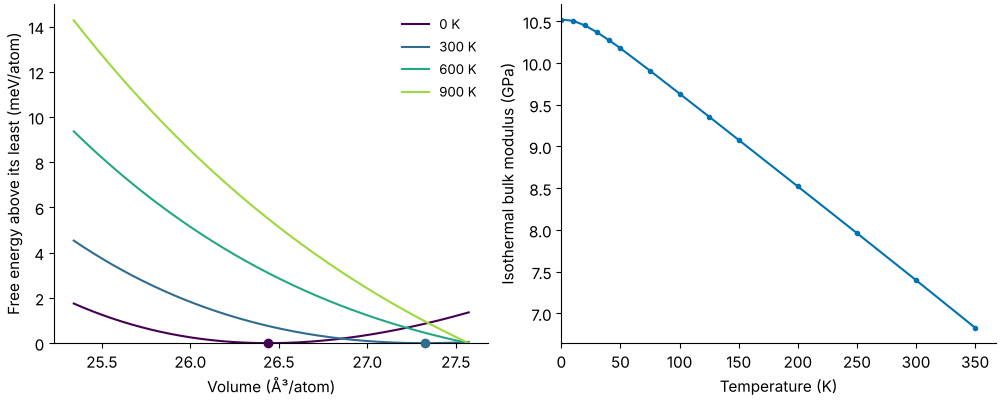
The fitted quasi-harmonic free energy of S4 against volume, each curve measured from its own lowest value, with a dot on each minimum that lies inside the range (left). The bulk modulus is the curvature at the minimum (right).

#### Error bars

The first-order calculation was repeated with a supercell of 798 atoms, a mesh of 10×8×2 and strains of ±1.0%. Its lowest mode is 0.11 THz. At 300 K the two runs give the following.

| Run | α along a (10⁻⁶/K) | along b | along c | α volume | γ = αBV/Cv | Static B (GPa) | Cp (J/(K mol of atoms)) | Entropy (J/(K mol of atoms)) |
| --- | --- | --- | --- | --- | --- | --- | --- | --- |
| Main | 72.14 | 64.31 | −7.40 | 108.41 | 0.80 | 10.70 | 23.84 | 36.80 |
| Repeated | 58.31 | 62.27 | 3.02 | 110.79 | 0.81 | 10.70 | 23.81 | 36.81 |

The fit over volume was repeated without an outer volume.

| Fit | B (GPa) | α volume (10⁻⁶/K) |
| --- | --- | --- |
| All volumes | 7.40 | 148.82 |
| Without the smallest | 7.53 | 144.98 |

| Value | Source | Arithmetic | Change |
| --- | --- | --- | --- |
| Volume expansion, first order (10⁻⁶/K) | supercell, mesh and strain | 110.79 − 108.41 | 2.38 |
| Volume expansion, first order (10⁻⁶/K) | the two theories | 148.82 − 108.41 | 40.41 |
| Volume expansion, quasi-harmonic over volume (10⁻⁶/K) | the two theories | 108.41 − 148.82 | −40.41 |
| Volume expansion, quasi-harmonic over volume (10⁻⁶/K) | the fit's range | 144.98 − 148.82 | −3.84 |
| Grüneisen parameter, αBV/Cv | supercell, mesh and strain | 0.81 − 0.80 | 0.01 |
| Grüneisen parameter, αBV/Cv | the two theories | 40.41 × 0.0073, which is BV/Cv in 10⁶ K | 0.29 |
| Cp (J/(K mol of atoms)) | supercell, mesh and strain | 23.81 − 23.84 | −0.03 |
| Cp (J/(K mol of atoms)) | the expansion's bar | 2 × 40.48/144.91 × 0.78, which is Cp − Cv; 144.91 is the sum of the principal expansions without their signs | 0.44 |
| Vibrational entropy (J/(K mol of atoms)) | supercell, mesh and strain | 36.81 − 36.80 | 0.01 |
| Static bulk modulus (GPa) | supercell, mesh and strain | 10.70 − 10.70 | 0.00 |
| Bulk modulus, quasi-harmonic over volume (GPa) | the fit's range | 7.53 − 7.40 | 0.13 |

A value's bar is the root of the sum of the squares of its changes, and at least one in the last place that is printed.

### The polymorph's values

| At 300 K | Value | Error bar | The bar covers |
| --- | --- | --- | --- |
| Volume expansion, first order (10⁻⁶/K) | 108.4 | ±40.5 | supercell, mesh and strain; the two theories |
| Volume expansion, quasi-harmonic over volume (10⁻⁶/K) | 148.8 | ±40.6 | the two theories; the fit's range |
| Grüneisen parameter, αBV/Cv | 0.80 | ±0.29 | supercell, mesh and strain; the two theories |
| Cp (J/(K mol of atoms)) | 23.84 | ±0.44 | supercell, mesh and strain; the expansion's bar |
| Vibrational entropy (J/(K mol of atoms)) | 36.80 | ±0.01 | supercell, mesh and strain |
| Static bulk modulus (GPa) | 10.7 | ±0.1 | supercell, mesh and strain |
| Bulk modulus, quasi-harmonic over volume (GPa) | 7.4 | ±0.1 | the fit's range |
| Cp (J/(g K)) | 0.430 | ±0.008 | supercell, mesh and strain; the expansion's bar |
| Debye temperature of the hot limit, from the mean square frequency (K) | 387 | not calculated | nothing |

The linear expansion of S4 at 300 K, to first order and in 10⁻⁶/K, is:

| Run | Along a | Along b | Along c | Least principal value | Middle | Greatest |
| --- | --- | --- | --- | --- | --- | --- |
| Main | 72.1 | 64.3 | −7.4 | −18.3 | 38.1 | 88.5 |
| Repeated with other settings | 58.3 | 62.3 | 3.0 | −4.4 | 42.6 | 72.6 |

As a test, six supercells were drawn from the harmonic phonons' own distribution of displacements, with zero-point motion. This is the rms force that the harmonic constants miss in them, as a share of the whole, at the first of 100, 300 and 600 K where it passes 40%. The test's supercell is smaller than the phonons', and has harmonic constants of its own. A large share need not shift an element's mean frequency much.

| T (K) | All atoms of S4 | Li | Cl | Pd | Sn |
| --- | --- | --- | --- | --- | --- |
| 100 | 20% | 45% | 22% | 15% | 17% |
| 600 | 91% | 99% | 92% | 32% | 42% |

No bar covers anharmonicity beyond the quasi-harmonic level or the functional's error. In S4 91% of the rms force at 600 K isn't harmonic, so its values at that temperature and above are rough. For Li in S4 45% of the rms force isn't harmonic at 100 K, so that element's motion is rough from there. No separate long-range electric term is added to the phonons, so the splitting of longitudinal from transverse optical modes is missing at Γ and rough near it. Values above room temperature assume that the phase survives.

The route over volume fits a parabola to the phonons' free energy and entropy. On the same volumes, other polynomials give:

| T (K) | Fit | Volume expansion (10⁻⁶/K) | Bulk modulus (GPa) |
| --- | --- | --- | --- |
| 300 | Parabola, as above | 148.8 | 7.4 |
| 300 | Cubic | 134.6 | 8.1 |
| 300 | Quartic | 117.0 | 9.3 |

So these quasi-harmonic values hang on the fit's order, which no bar covers. The higher orders also follow the noise more, so they don't replace the parabola's.

## Thermal conductivity of the lattice of polymorph S4

The phonons here are calculated in the learned interatomic potential that was used for the structure search.

Phonons carry heat in two ways. Each mode travels as a particle until it is scattered, which gives κ = Σ c·v·v·τ/V from its heat capacity c, group velocity v and lifetime τ. Where branches lie closer together than their widths, heat also passes between them like a wave. That second part, the coherence, comes from the terms of the Green–Kubo formula that join two different branches at one wave vector, each weighted by a Lorentzian of their difference in frequency with the sum of their widths. It is negligible in simple crystals, but its share grows with temperature, and it can dominate in large or soft cells. Both need the modes' widths, and so the cubic part of the energy.

### Polymorph S4

The structure (42 atoms in the primitive cell) is at rest in the potential, and its harmonic constants come from a supercell of 1470 atoms.

#### How anharmonic it is

Six supercells were drawn at each temperature from the harmonic phonons' own distribution of displacements, with zero-point motion and without modes under 0.3 THz. The measure is the rms of the force that the harmonic constants miss, over the rms of the whole force. The test's supercell is smaller than the phonons', and has harmonic constants of its own. Perturbation theory is taken here to be rough where that passes 0.4.

| T (K) | All atoms | Li | Cl | Pd | Sn |
| --- | --- | --- | --- | --- | --- |
| 100 | 0.199 | 0.448 | 0.216 | 0.150 | 0.174 |
| 300 | 0.353 | 0.600 | 0.385 | 0.245 | 0.319 |
| 600 | 0.915 | 0.988 | 0.916 | 0.323 | 0.420 |

#### Third-order force constants

Each atom of the primitive cell was moved by ±0.03 Å along each axis, together with each atom within 6.65 Å of it, in a supercell of 252 atoms. That took 73,512 supercells. From the force F on a third atom, Φ = −[F(+,+) − F(+,−) − F(−,+) + F(−,−)]/(4h²), where h is the step. The constants were kept for the 48,906 ordered sets of three atoms, the first in the primitive cell, that all lie within that range of one another. They should not depend on the order of the three, and averaging over the orders changed them by 1.31%. They should also sum to zero over any one atom, since moving the whole crystal costs nothing. The cut-off breaks that rule slightly, and restoring it changed them by 0.68%.

#### Widths

A mode decays into two others, or merges with one, at a rate given by the golden rule, and its width is that rate over 2π. The sum runs over a mesh of 168 wave vectors, of which 85 are distinct, with tetrahedra for the conservation of energy. Natural isotopes add a width that doesn't depend on temperature. Widths here are full widths in THz, and a lifetime is τ = 1/(2π × width). These are the optical modes at Γ. The rule fails for a mode that is wider than its frequency, and overstates the isotopes' width in a flat branch. No separate long-range electric term is added to the phonons, so the splitting of longitudinal from transverse optical modes is missing at Γ and rough near it.

| Mode | THz | Width at 100 K | 300 K | 600 K | From isotopes | Lifetime at 300 K (ps) |
| --- | --- | --- | --- | --- | --- | --- |
| 4 | 0.36 | 0.0071 | 0.0225 | 0.0454 | 0.0000 | 7.06 |
| 5 | 0.38 | 0.0050 | 0.0157 | 0.0316 | 0.0000 | 10.1 |
| 6 | 0.47 | 0.0044 | 0.0146 | 0.0296 | 0.0000 | 10.9 |
| 7 | 0.52 | 0.0063 | 0.0201 | 0.0406 | 0.0000 | 7.90 |
| 8 | 0.81 | 0.0158 | 0.0509 | 0.1026 | 0.0001 | 3.12 |
| 9 | 0.85 | 0.0128 | 0.0417 | 0.0842 | 0.0001 | 3.81 |
| 10 | 0.86 | 0.0168 | 0.0537 | 0.1081 | 0.0001 | 2.96 |
| 11 | 0.90 | 0.0227 | 0.0713 | 0.1434 | 0.0001 | 2.23 |
| 12 | 0.95 | 0.0279 | 0.0873 | 0.1754 | 0.0001 | 1.82 |
| 13 | 1.22 | 0.0411 | 0.1282 | 0.2578 | 0.0003 | 1.24 |
| 14 | 1.27 | 0.0291 | 0.0921 | 0.1855 | 0.0001 | 1.73 |
| 15 | 1.35 | 0.0332 | 0.1057 | 0.2129 | 0.0006 | 1.50 |
| 16 | 1.51 | 0.0392 | 0.1221 | 0.2454 | 0.0011 | 1.29 |
| 17 | 1.57 | 0.0477 | 0.1489 | 0.2992 | 0.0010 | 1.06 |
| 18 | 1.66 | 0.0280 | 0.0908 | 0.1833 | 0.0014 | 1.73 |
| 19 | 1.71 | 0.0347 | 0.1125 | 0.2271 | 0.0012 | 1.40 |
| 20 | 1.75 | 0.1479 | 0.4578 | 0.9197 | 0.0018 | 0.346 |
| 21 | 1.79 | 0.0458 | 0.1430 | 0.2876 | 0.0025 | 1.09 |
| 22 | 1.82 | 0.0799 | 0.2488 | 0.5005 | 0.0008 | 0.638 |
| 23 | 2.07 | 0.1038 | 0.3220 | 0.6469 | 0.0007 | 0.493 |
| 24 | 2.10 | 0.0560 | 0.1803 | 0.3635 | 0.0010 | 0.878 |
| 25 | 2.16 | 0.0990 | 0.3080 | 0.6189 | 0.0009 | 0.515 |
| 26 | 2.17 | 0.0827 | 0.2609 | 0.5250 | 0.0005 | 0.609 |
| 27 | 2.22 | 0.0798 | 0.2528 | 0.5089 | 0.0015 | 0.626 |
| 28 | 2.26 | 0.0993 | 0.3173 | 0.6394 | 0.0009 | 0.500 |
| 29 | 2.32 | 0.0531 | 0.1727 | 0.3491 | 0.0022 | 0.910 |
| 30 | 2.36 | 0.0427 | 0.1382 | 0.2794 | 0.0018 | 1.14 |
| 31 | 2.39 | 0.0689 | 0.2217 | 0.4478 | 0.0006 | 0.716 |
| 32 | 2.48 | 0.2676 | 0.8671 | 1.7502 | 0.0036 | 0.183 |
| 33 | 2.52 | 0.1081 | 0.3466 | 0.6990 | 0.0027 | 0.456 |
| 34 | 2.55 | 0.0411 | 0.1346 | 0.2721 | 0.0017 | 1.17 |
| 35 | 2.64 | 0.0496 | 0.1553 | 0.3122 | 0.0035 | 1.00 |
| 36 | 2.73 | 0.0817 | 0.2650 | 0.5348 | 0.0014 | 0.597 |
| 37 | 2.75 | 0.0828 | 0.2638 | 0.5314 | 0.0033 | 0.596 |
| 38 | 2.80 | 0.0765 | 0.2443 | 0.4924 | 0.0014 | 0.648 |
| 39 | 2.83 | 0.0390 | 0.1215 | 0.2442 | 0.0035 | 1.27 |
| 40 | 2.92 | 0.0642 | 0.2033 | 0.4094 | 0.0084 | 0.752 |
| 41 | 2.95 | 0.1176 | 0.3662 | 0.7359 | 0.0026 | 0.432 |
| 42 | 3.03 | 0.0814 | 0.2499 | 0.5015 | 0.0016 | 0.633 |
| 43 | 3.08 | 0.0522 | 0.1708 | 0.3451 | 0.0016 | 0.923 |
| 44 | 3.10 | 0.0551 | 0.1730 | 0.3479 | 0.0023 | 0.908 |
| 45 | 3.16 | 0.0730 | 0.2280 | 0.4586 | 0.0034 | 0.688 |
| 46 | 3.22 | 0.0519 | 0.1706 | 0.3450 | 0.0009 | 0.928 |
| 47 | 3.26 | 0.0438 | 0.1412 | 0.2852 | 0.0028 | 1.11 |
| 48 | 3.31 | 0.0536 | 0.1716 | 0.3463 | 0.0030 | 0.911 |
| 49 | 3.36 | 0.0507 | 0.1720 | 0.3494 | 0.0026 | 0.912 |
| 50 | 3.41 | 0.0704 | 0.2304 | 0.4657 | 0.0027 | 0.683 |
| 51 | 3.43 | 0.0578 | 0.1874 | 0.3785 | 0.0050 | 0.827 |
| 52 | 3.53 | 0.0497 | 0.1624 | 0.3281 | 0.0209 | 0.868 |
| 53 | 3.58 | 0.0237 | 0.0754 | 0.1519 | 0.0152 | 1.76 |
| 54 | 3.61 | 0.0359 | 0.1175 | 0.2379 | 0.0034 | 1.32 |
| 55 | 3.65 | 0.0338 | 0.1120 | 0.2269 | 0.0041 | 1.37 |
| 56 | 3.69 | 0.0660 | 0.2155 | 0.4356 | 0.0026 | 0.730 |
| 57 | 3.70 | 0.0499 | 0.1608 | 0.3247 | 0.0090 | 0.937 |
| 58 | 3.76 | 0.0375 | 0.1192 | 0.2402 | 0.0085 | 1.25 |
| 59 | 3.80 | 0.0360 | 0.1127 | 0.2268 | 0.0110 | 1.29 |
| 60 | 3.84 | 0.0592 | 0.1918 | 0.3878 | 0.0034 | 0.815 |
| 61 | 3.94 | 0.0650 | 0.2074 | 0.4181 | 0.0020 | 0.760 |
| 62 | 4.05 | 0.0755 | 0.2342 | 0.4708 | 0.0051 | 0.665 |
| 63 | 4.16 | 0.0584 | 0.1850 | 0.3727 | 0.0116 | 0.810 |
| 64 | 4.24 | 0.0798 | 0.2508 | 0.5051 | 0.0134 | 0.603 |
| 65 | 4.33 | 0.0825 | 0.2537 | 0.5098 | 0.0093 | 0.605 |
| 66 | 4.43 | 0.0606 | 0.1866 | 0.3751 | 0.0007 | 0.850 |
| 67 | 4.50 | 0.0707 | 0.2225 | 0.4485 | 0.0071 | 0.693 |
| 68 | 4.53 | 0.0401 | 0.1226 | 0.2465 | 0.0086 | 1.21 |
| 69 | 4.60 | 0.0553 | 0.1785 | 0.3607 | 0.0049 | 0.868 |
| 70 | 4.87 | 0.2926 | 0.8692 | 1.7389 | 0.1096 | 0.163 |
| 71 | 5.03 | 0.3272 | 0.9643 | 1.9291 | 0.0798 | 0.152 |
| 72 | 5.12 | 0.2308 | 0.6956 | 1.3961 | 0.0882 | 0.203 |
| 73 | 5.27 | 0.0421 | 0.1381 | 0.2802 | 0.0120 | 1.06 |
| 74 | 5.41 | 0.0559 | 0.1742 | 0.3508 | 0.0220 | 0.811 |
| 75 | 5.49 | 0.0581 | 0.1797 | 0.3616 | 0.0000 | 0.886 |
| 76 | 5.80 | 0.0678 | 0.1938 | 0.3862 | 0.0152 | 0.762 |
| 77 | 5.80 | 0.0815 | 0.2347 | 0.4682 | 0.1356 | 0.430 |
| 78 | 5.85 | 0.3042 | 0.8741 | 1.7454 | 0.0114 | 0.180 |
| 79 | 5.91 | 0.0790 | 0.2308 | 0.4613 | 0.0189 | 0.637 |
| 80 | 6.10 | 0.5733 | 1.6145 | 3.2116 | 0.0462 | 0.0958 |
| 81 | 6.19 | 0.1322 | 0.3785 | 0.7546 | 0.0292 | 0.390 |
| 82 | 6.24 | 0.0501 | 0.1448 | 0.2891 | 0.0101 | 1.03 |
| 83 | 6.44 | 0.1306 | 0.4042 | 0.8134 | 0.0990 | 0.316 |
| 84 | 6.92 | 0.0417 | 0.1208 | 0.2415 | 0.2844 | 0.393 |
| 85 | 6.96 | 0.1494 | 0.4346 | 0.8692 | 0.2235 | 0.242 |
| 86 | 7.04 | 0.0326 | 0.0945 | 0.1889 | 0.0561 | 1.06 |
| 87 | 7.08 | 0.0506 | 0.1421 | 0.2830 | 0.2995 | 0.360 |
| 88 | 7.33 | 0.0706 | 0.2085 | 0.4174 | 0.0148 | 0.713 |
| 89 | 7.50 | 0.0479 | 0.1308 | 0.2595 | 0.0330 | 0.972 |
| 90 | 7.54 | 0.0453 | 0.1242 | 0.2467 | 0.0000 | 1.28 |
| 91 | 8.15 | 0.0946 | 0.2800 | 0.5608 | 0.1569 | 0.364 |
| 92 | 8.25 | 0.0903 | 0.2947 | 0.5968 | 0.0923 | 0.411 |
| 93 | 8.34 | 0.1662 | 0.5142 | 1.0369 | 0.0791 | 0.268 |
| 94 | 8.51 | 0.1673 | 0.4663 | 0.9266 | 0.1463 | 0.260 |
| 95 | 8.53 | 0.1868 | 0.5242 | 1.0428 | 0.1426 | 0.239 |
| 96 | 8.54 | 0.0279 | 0.0786 | 0.1564 | 0.1215 | 0.796 |
| 97 | 8.55 | 0.0827 | 0.2434 | 0.4871 | 0.1235 | 0.434 |
| 98 | 8.77 | 0.0271 | 0.0816 | 0.1636 | 0.0709 | 1.04 |
| 99 | 8.81 | 0.0310 | 0.0907 | 0.1813 | 0.1441 | 0.678 |
| 100 | 8.81 | 0.0274 | 0.0837 | 0.1681 | 0.1630 | 0.645 |
| 101 | 9.34 | 0.2486 | 0.6600 | 1.3034 | 0.0091 | 0.238 |
| 102 | 9.62 | 0.0344 | 0.0877 | 0.1724 | 0.0962 | 0.865 |
| 103 | 9.64 | 0.0385 | 0.0980 | 0.1924 | 0.4672 | 0.282 |
| 104 | 9.86 | 0.0345 | 0.0883 | 0.1734 | 0.2440 | 0.479 |
| 105 | 9.88 | 0.1279 | 0.3295 | 0.6479 | 0.2766 | 0.263 |
| 106 | 9.95 | 0.0894 | 0.2339 | 0.4610 | 0.0119 | 0.647 |
| 107 | 10.00 | 0.0385 | 0.0993 | 0.1952 | 0.0092 | 1.47 |
| 108 | 10.04 | 0.0247 | 0.0639 | 0.1256 | 0.4324 | 0.321 |
| 109 | 10.06 | 0.0335 | 0.0864 | 0.1696 | 0.4522 | 0.295 |
| 110 | 10.08 | 0.0216 | 0.0554 | 0.1089 | 0.0704 | 1.26 |
| 111 | 10.09 | 0.0260 | 0.0685 | 0.1350 | 0.1066 | 0.909 |
| 112 | 10.21 | 0.0376 | 0.0960 | 0.1882 | 0.1519 | 0.642 |
| 113 | 10.22 | 0.2112 | 0.5567 | 1.0975 | 0.1117 | 0.238 |
| 114 | 10.32 | 0.0967 | 0.2666 | 0.5287 | 0.0705 | 0.472 |
| 115 | 10.49 | 0.0468 | 0.1231 | 0.2427 | 0.0944 | 0.732 |
| 116 | 10.54 | 0.0774 | 0.1950 | 0.3820 | 0.1401 | 0.475 |
| 117 | 10.62 | 0.0500 | 0.1313 | 0.2586 | 0.1293 | 0.611 |
| 118 | 10.72 | 0.1661 | 0.4372 | 0.8610 | 0.0815 | 0.307 |
| 119 | 10.76 | 0.0716 | 0.1823 | 0.3575 | 0.0526 | 0.678 |
| 120 | 10.85 | 0.1544 | 0.3673 | 0.7141 | 0.1396 | 0.314 |
| 121 | 10.91 | 0.0480 | 0.1199 | 0.2345 | 0.1360 | 0.622 |
| 122 | 11.01 | 0.0600 | 0.1557 | 0.3059 | 0.0468 | 0.786 |
| 123 | 11.04 | 0.0278 | 0.0697 | 0.1363 | 0.1459 | 0.738 |
| 124 | 11.14 | 0.0834 | 0.1949 | 0.3777 | 0.0688 | 0.604 |
| 125 | 11.27 | 0.0900 | 0.2183 | 0.4250 | 0.1327 | 0.454 |
| 126 | 11.32 | 0.1318 | 0.3158 | 0.6140 | 0.1241 | 0.362 |

Over the whole mesh at 300 K, with the branches numbered by frequency and the means weighted by heat capacity:

| Branch | Mean THz | Heat capacity (kJ/(m³ K)) | Mean speed (km/s) | Mean width (THz) | Particle conductivity (mW/(m K)) |
| --- | --- | --- | --- | --- | --- |
| 1 | 0.49 | 12.4 | 0.645 | 0.0581 | 19.2 |
| 2 | 0.55 | 12.4 | 0.563 | 0.0558 | 17.5 |
| 3 | 0.60 | 12.4 | 0.497 | 0.0591 | 6.9 |
| 4 | 0.70 | 12.5 | 0.711 | 0.0972 | 10.4 |
| 5 | 0.75 | 12.5 | 0.686 | 0.0755 | 7.9 |
| 6 | 0.82 | 12.5 | 0.698 | 0.0864 | 7.9 |
| 7 | 0.88 | 12.5 | 0.625 | 0.0938 | 4.7 |
| 8 | 0.94 | 12.5 | 0.620 | 0.0913 | 5.3 |
| 9 | 1.02 | 12.5 | 0.548 | 0.0997 | 2.8 |
| 10 | 1.10 | 12.5 | 0.456 | 0.1202 | 1.7 |
| 11 | 1.15 | 12.5 | 0.459 | 0.1277 | 1.8 |
| 12 | 1.22 | 12.5 | 0.484 | 0.1437 | 2.3 |
| 13 | 1.34 | 12.5 | 0.244 | 0.1668 | 0.4 |
| 14 | 1.41 | 12.5 | 0.298 | 0.1249 | 0.6 |
| 15 | 1.46 | 12.5 | 0.267 | 0.1239 | 0.5 |
| 16 | 1.55 | 12.5 | 0.289 | 0.1475 | 0.6 |
| 17 | 1.60 | 12.4 | 0.204 | 0.1710 | 0.2 |
| 18 | 1.67 | 12.4 | 0.204 | 0.1786 | 0.2 |
| 19 | 1.71 | 12.4 | 0.210 | 0.1750 | 0.2 |
| 20 | 1.76 | 12.4 | 0.227 | 0.1723 | 0.3 |
| 21 | 1.81 | 12.4 | 0.226 | 0.1648 | 0.3 |
| 22 | 1.86 | 12.4 | 0.210 | 0.1604 | 0.2 |
| 23 | 1.94 | 12.4 | 0.269 | 0.1960 | 0.3 |
| 24 | 1.98 | 12.4 | 0.244 | 0.1875 | 0.3 |
| 25 | 2.04 | 12.4 | 0.225 | 0.2028 | 0.2 |
| 26 | 2.08 | 12.4 | 0.252 | 0.1985 | 0.3 |
| 27 | 2.13 | 12.4 | 0.305 | 0.1796 | 0.5 |
| 28 | 2.18 | 12.4 | 0.288 | 0.1893 | 0.4 |
| 29 | 2.26 | 12.4 | 0.217 | 0.1581 | 0.2 |
| 30 | 2.32 | 12.4 | 0.187 | 0.1863 | 0.2 |
| 31 | 2.36 | 12.4 | 0.188 | 0.1991 | 0.1 |
| 32 | 2.43 | 12.4 | 0.173 | 0.2537 | 0.1 |
| 33 | 2.50 | 12.4 | 0.214 | 0.2052 | 0.2 |
| 34 | 2.56 | 12.3 | 0.169 | 0.2316 | 0.1 |
| 35 | 2.62 | 12.3 | 0.208 | 0.1726 | 0.2 |
| 36 | 2.68 | 12.3 | 0.184 | 0.1982 | 0.1 |
| 37 | 2.73 | 12.3 | 0.185 | 0.1682 | 0.2 |
| 38 | 2.78 | 12.3 | 0.194 | 0.1753 | 0.2 |
| 39 | 2.84 | 12.3 | 0.194 | 0.1735 | 0.2 |
| 40 | 2.91 | 12.3 | 0.157 | 0.1828 | 0.1 |
| 41 | 2.96 | 12.3 | 0.189 | 0.1768 | 0.2 |
| 42 | 3.00 | 12.3 | 0.144 | 0.1818 | 0.1 |
| 43 | 3.09 | 12.3 | 0.223 | 0.2021 | 0.2 |
| 44 | 3.13 | 12.3 | 0.195 | 0.1669 | 0.2 |
| 45 | 3.17 | 12.3 | 0.252 | 0.1410 | 0.4 |
| 46 | 3.26 | 12.2 | 0.158 | 0.2584 | 0.1 |
| 47 | 3.32 | 12.2 | 0.205 | 0.1876 | 0.2 |
| 48 | 3.37 | 12.2 | 0.201 | 0.2057 | 0.2 |
| 49 | 3.42 | 12.2 | 0.177 | 0.2672 | 0.1 |
| 50 | 3.45 | 12.2 | 0.144 | 0.2166 | 0.1 |
| 51 | 3.49 | 12.2 | 0.142 | 0.2017 | 0.1 |
| 52 | 3.54 | 12.2 | 0.136 | 0.1302 | 0.1 |
| 53 | 3.58 | 12.2 | 0.111 | 0.1437 | 0.1 |
| 54 | 3.62 | 12.2 | 0.120 | 0.1446 | 0.1 |
| 55 | 3.66 | 12.2 | 0.154 | 0.1638 | 0.1 |
| 56 | 3.71 | 12.2 | 0.161 | 0.2492 | 0.1 |
| 57 | 3.76 | 12.1 | 0.147 | 0.1922 | 0.1 |
| 58 | 3.81 | 12.1 | 0.190 | 0.1590 | 0.2 |
| 59 | 3.85 | 12.1 | 0.189 | 0.2364 | 0.1 |
| 60 | 3.91 | 12.1 | 0.220 | 0.2242 | 0.2 |
| 61 | 3.98 | 12.1 | 0.136 | 0.3026 | 0.1 |
| 62 | 4.06 | 12.1 | 0.116 | 0.2211 | 0.1 |
| 63 | 4.13 | 12.1 | 0.204 | 0.2536 | 0.1 |
| 64 | 4.23 | 12.1 | 0.274 | 0.3017 | 0.2 |
| 65 | 4.32 | 12.0 | 0.183 | 0.2108 | 0.1 |
| 66 | 4.43 | 12.0 | 0.252 | 0.2237 | 0.2 |
| 67 | 4.50 | 12.0 | 0.119 | 0.2492 | 0.0 |
| 68 | 4.55 | 12.0 | 0.110 | 0.2397 | 0.0 |
| 69 | 4.63 | 12.0 | 0.134 | 0.2264 | 0.1 |
| 70 | 4.87 | 11.9 | 0.148 | 0.8420 | 0.0 |
| 71 | 5.04 | 11.9 | 0.067 | 0.6130 | 0.0 |
| 72 | 5.11 | 11.8 | 0.092 | 0.5942 | 0.0 |
| 73 | 5.18 | 11.8 | 0.209 | 0.3330 | 0.1 |
| 74 | 5.36 | 11.8 | 0.128 | 0.3062 | 0.1 |
| 75 | 5.39 | 11.8 | 0.168 | 0.3335 | 0.1 |
| 76 | 5.75 | 11.7 | 0.105 | 0.5825 | 0.0 |
| 77 | 5.81 | 11.7 | 0.054 | 0.4124 | 0.0 |
| 78 | 5.87 | 11.6 | 0.106 | 0.3832 | 0.0 |
| 79 | 5.96 | 11.6 | 0.182 | 0.4709 | 0.0 |
| 80 | 6.06 | 11.6 | 0.126 | 0.3367 | 0.0 |
| 81 | 6.19 | 11.5 | 0.258 | 0.8835 | 0.1 |
| 82 | 6.28 | 11.5 | 0.310 | 1.0741 | 0.1 |
| 83 | 6.51 | 11.4 | 0.319 | 0.7833 | 0.1 |
| 84 | 6.92 | 11.3 | 0.043 | 0.3518 | 0.0 |
| 85 | 6.99 | 11.3 | 0.124 | 0.3962 | 0.0 |
| 86 | 7.07 | 11.3 | 0.069 | 0.4058 | 0.0 |
| 87 | 7.15 | 11.2 | 0.242 | 0.4937 | 0.1 |
| 88 | 7.29 | 11.2 | 0.138 | 0.3852 | 0.0 |
| 89 | 7.45 | 11.1 | 0.092 | 0.2717 | 0.0 |
| 90 | 7.48 | 11.1 | 0.108 | 0.2785 | 0.0 |
| 91 | 8.16 | 10.9 | 0.266 | 0.9882 | 0.1 |
| 92 | 8.40 | 10.8 | 0.421 | 0.4619 | 0.3 |
| 93 | 8.47 | 10.8 | 0.390 | 0.4702 | 0.3 |
| 94 | 8.52 | 10.7 | 0.344 | 0.4495 | 0.2 |
| 95 | 8.63 | 10.7 | 0.432 | 0.2844 | 0.5 |
| 96 | 8.66 | 10.7 | 0.458 | 0.2697 | 0.6 |
| 97 | 8.71 | 10.7 | 0.469 | 0.5654 | 0.5 |
| 98 | 8.85 | 10.6 | 0.363 | 0.2058 | 0.5 |
| 99 | 8.87 | 10.6 | 0.344 | 0.2173 | 0.4 |
| 100 | 8.92 | 10.6 | 0.374 | 0.2820 | 0.5 |
| 101 | 9.19 | 10.5 | 0.243 | 1.0974 | 0.0 |
| 102 | 9.65 | 10.3 | 0.068 | 0.7179 | 0.0 |
| 103 | 9.69 | 10.3 | 0.146 | 0.4079 | 0.1 |
| 104 | 9.81 | 10.2 | 0.120 | 1.0007 | 0.0 |
| 105 | 9.86 | 10.2 | 0.157 | 0.5760 | 0.1 |
| 106 | 9.92 | 10.2 | 0.082 | 1.0410 | 0.0 |
| 107 | 9.99 | 10.2 | 0.135 | 0.2775 | 0.0 |
| 108 | 10.02 | 10.2 | 0.120 | 0.2643 | 0.0 |
| 109 | 10.07 | 10.1 | 0.156 | 0.2865 | 0.1 |
| 110 | 10.10 | 10.1 | 0.174 | 0.3191 | 0.1 |
| 111 | 10.14 | 10.1 | 0.244 | 0.2725 | 0.2 |
| 112 | 10.19 | 10.1 | 0.188 | 0.3331 | 0.1 |
| 113 | 10.22 | 10.1 | 0.207 | 0.3611 | 0.1 |
| 114 | 10.32 | 10.0 | 0.188 | 0.7941 | 0.0 |
| 115 | 10.53 | 9.9 | 0.181 | 0.4279 | 0.1 |
| 116 | 10.56 | 9.9 | 0.160 | 0.4257 | 0.0 |
| 117 | 10.64 | 9.9 | 0.148 | 0.3380 | 0.1 |
| 118 | 10.69 | 9.9 | 0.168 | 0.3768 | 0.1 |
| 119 | 10.76 | 9.8 | 0.273 | 0.2962 | 0.2 |
| 120 | 10.89 | 9.8 | 0.198 | 0.8951 | 0.1 |
| 121 | 10.94 | 9.8 | 0.139 | 0.3484 | 0.0 |
| 122 | 11.03 | 9.7 | 0.242 | 0.2530 | 0.2 |
| 123 | 11.08 | 9.7 | 0.205 | 0.2749 | 0.1 |
| 124 | 11.15 | 9.7 | 0.251 | 0.2337 | 0.2 |
| 125 | 11.27 | 9.6 | 0.361 | 0.3524 | 0.2 |
| 126 | 11.38 | 9.6 | 0.411 | 0.3888 | 0.3 |

The heat capacity comes to 1.46 MJ/(m³ K), and the last column to 0.107 W/(m K). The mean mode moves at 0.24 km/s and has a width of 0.30 THz, against a mean spacing between branches of 11.57/126 = 0.092 THz. Weighted by the particle conductivity, the median speed is 0.98 km/s, the median lifetime 4.3 ps and the median mean free path 4.0 nm.

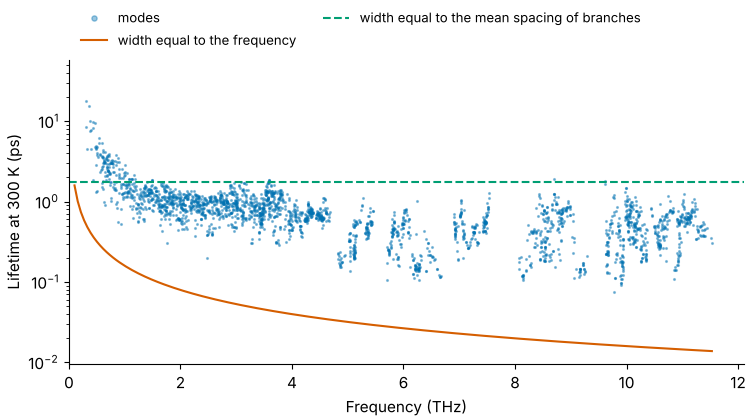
The lifetimes at 300 K of 2,500 modes of S4, picked at random from the mesh's distinct wave vectors. Modes below the dashed line overlap their neighbours, as do some above it where branches crowd. Below the solid line a mode would hardly oscillate, and none of those drawn lies there.

#### The conductivity

Conductivities are in W/(m K). x, y and z are the Cartesian axes in which the conventional cell's unit vectors are a = (1.000, 0.000, 0.000), b = (0.292, 0.956, 0.000), c = (0.110, 0.084, 0.990).

| T (K) | xx | yy | zz | yz | xz | xy | Mean as particles | Mean between branches | Mean in total | Width ÷ frequency, capped at 100%, mean by heat capacity |
| --- | --- | --- | --- | --- | --- | --- | --- | --- | --- | --- |
| 50 | 0.612 | 1.046 | 0.502 | 0.011 | −0.090 | 0.093 | 0.668 | 0.052 | 0.720 | 1.2% |
| 100 | 0.341 | 0.597 | 0.319 | 0.007 | −0.054 | 0.061 | 0.314 | 0.105 | 0.419 | 2.3% |
| 150 | 0.275 | 0.480 | 0.281 | 0.007 | −0.046 | 0.053 | 0.209 | 0.136 | 0.346 | 3.3% |
| 200 | 0.249 | 0.427 | 0.269 | 0.006 | −0.042 | 0.049 | 0.158 | 0.157 | 0.315 | 4.3% |
| 300 | 0.230 | 0.379 | 0.263 | 0.006 | −0.039 | 0.045 | 0.107 | 0.184 | 0.291 | 6.2% |
| 400 | 0.227 | 0.358 | 0.264 | 0.006 | −0.037 | 0.042 | 0.081 | 0.202 | 0.283 | 8.2% |
| 500 | 0.229 | 0.347 | 0.267 | 0.006 | −0.036 | 0.040 | 0.065 | 0.216 | 0.281 | 10.2% |
| 600 | 0.233 | 0.341 | 0.272 | 0.005 | −0.034 | 0.038 | 0.055 | 0.227 | 0.282 | 12.2% |
| 750 | 0.243 | 0.338 | 0.278 | 0.005 | −0.033 | 0.036 | 0.044 | 0.242 | 0.286 | 15.2% |
| 900 | 0.253 | 0.338 | 0.285 | 0.004 | −0.031 | 0.034 | 0.037 | 0.255 | 0.292 | 18.2% |

At 300 K the principal values are 0.195, 0.285 and 0.391, and the terms between branches give 63% of the mean. From 300 to 600 K the mean goes as T to the power −0.04, where particles with a classical heat capacity would give −1. The value at 50 K hangs on few modes, and is the least sure.

With the heat capacity C, the mean conductivity gives the diffusivity κ/C, which sets how fast a change of temperature spreads, and the effusivity √(κC), which sets how much heat a surface takes up.

| T (K) | κ (W/(m K)) | C (MJ/(m³ K)) | Diffusivity (mm²/s) | Effusivity (W √s/(m² K)) |
| --- | --- | --- | --- | --- |
| 100 | 0.419 | 0.973 | 0.430 | 640 |
| 300 | 0.291 | 1.46 | 0.199 | 650 |
| 600 | 0.282 | 1.55 | 0.183 | 660 |

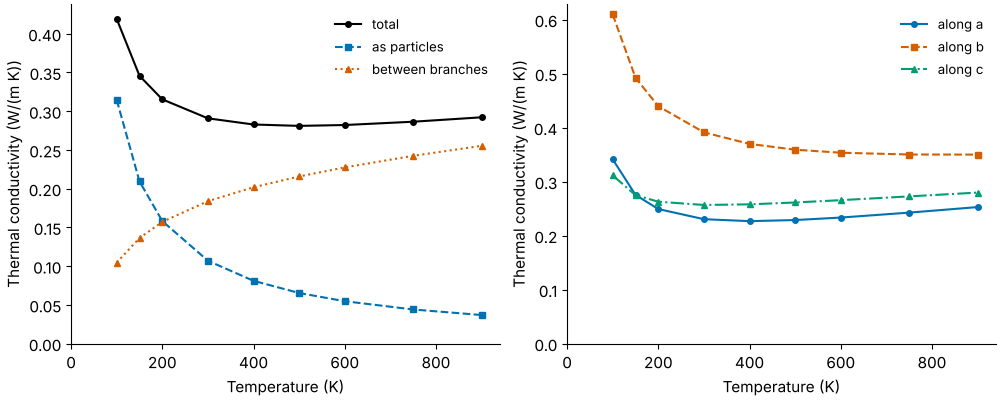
The lattice's thermal conductivity of S4, from the first run (on a mesh, with Lorentzian lines), as the mean over directions with its two parts (left), and in total along the conventional cell's axes (right).

#### Which phonons carry it

| Frequency (THz) | Particle conductivity at 300 K (mW/(m K)) |
| --- | --- |
| 0.00 to 0.58 | 52.7 |
| 0.58 to 1.16 | 33.6 |
| 1.16 to 1.74 | 4.9 |
| 1.74 to 2.31 | 3.2 |
| 2.31 to 2.89 | 1.5 |
| 2.89 to 3.47 | 1.8 |
| 3.47 to 4.05 | 1.3 |
| 4.05 to 4.63 | 0.8 |
| 4.63 to 5.21 | 0.2 |
| 5.21 to 5.78 | 0.2 |
| 5.78 to 6.36 | 0.3 |
| 6.36 to 6.94 | 0.1 |
| 6.94 to 7.52 | 0.3 |
| 7.52 to 8.10 | 0.0 |
| 8.10 to 8.68 | 1.8 |
| 8.68 to 9.26 | 2.0 |
| 9.26 to 9.83 | 0.1 |
| 9.83 to 10.41 | 0.7 |
| 10.41 to 10.99 | 0.6 |
| 10.99 to 11.57 | 0.9 |

| Mean free path up to (nm) | Share of the particle conductivity |
| --- | --- |
| 0.060 | 0.4% |
| 0.12 | 1.9% |
| 0.24 | 6.9% |
| 0.48 | 14.9% |
| 0.96 | 21.7% |
| 1.9 | 35.4% |
| 3.9 | 49.2% |
| 7.7 | 61.8% |
| 15 | 76.2% |
| 31 | 87.9% |
| 62 | 94.7% |

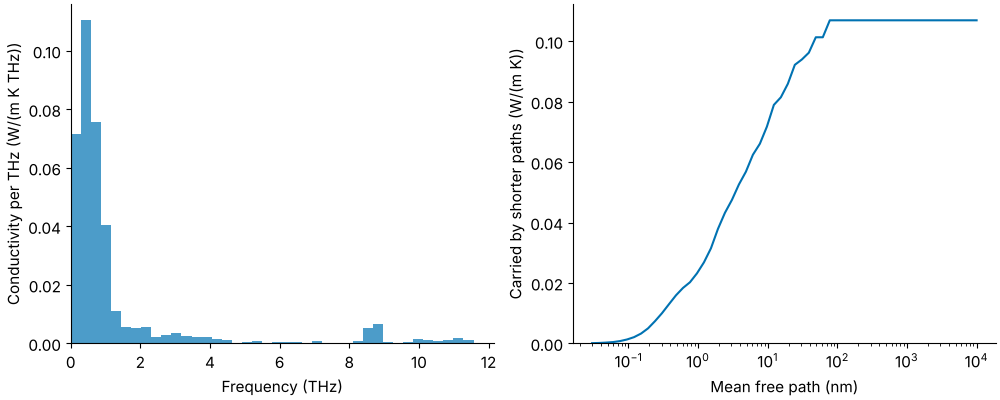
Which phonons of S4 carry the particle part of the conductivity at 300 K, by frequency (left) and accumulated over mean free path (right). Half of it comes from under 0.6 THz, and half from paths shorter than 4.0 nm.

Walls a distance L apart add a rate of about v/L to each mode. This is the mean conductivity with them, taking the terms between branches as unchanged, beside that of an isotopically pure crystal.

| T (K) | Large crystal | L = 10 nm | L = 30 nm | L = 100 nm | L = 1,000 nm | No isotopes |
| --- | --- | --- | --- | --- | --- | --- |
| 100 | 0.419 | 0.240 | 0.298 | 0.354 | 0.408 | 0.427 |
| 300 | 0.291 | 0.253 | 0.269 | 0.281 | 0.290 | 0.296 |
| 600 | 0.282 | 0.269 | 0.275 | 0.280 | 0.282 | 0.284 |

#### Convergence

At 300 K, as means over directions in W/(m K):

| Run | Wave vectors | Range of the constants (Å) | As particles | Between branches | Total |
| --- | --- | --- | --- | --- | --- |
| Main | 168 | 6.65 | 0.107 | 0.184 | 0.291 |
| Coarser mesh | 42 | 6.65 | 0.099 | 0.183 | 0.282 |
| Coarser mesh and shorter range | 42 | 5.46 | 0.095 | 0.183 | 0.278 |

The runs' differences give an error bar on the mean at 300 K. Where the finer mesh gives more, what a mesh misses is taken to go as its spacing.

| Source | Arithmetic | Change (W/(m K)) |
| --- | --- | --- |
| Mesh, carried on to an endless one | (0.291 − 0.282)/(∛(168/42) − 1) | 0.015 |
| Range of the constants | 0.278 − 0.282 | −0.004 |

The root of the sum of their squares is 0.016 W/(m K).

A finite mesh misses the longest sound waves, and relaxation times treat collisions that keep the crystal momentum as if they resisted the flow. Both tend to make the value too low, and leaving out four-phonon scattering and defects makes it too high.

### The polymorph's values

At 300 K the mean is 0.291 ± 0.016 W/(m K). That bar is the mean's alone, and covers the mesh and the range of the third-order constants, but those constants weren't tested against DFT for S4. It doesn't cover the harmonic supercell's size, four-phonon scattering, the shift of frequencies with temperature or defects, which may matter more.

At 300 K S4 conducts 0.230, 0.391 and 0.257 W/(m K) along its conventional axes a, b and c. Half of its particle part comes from mean free paths under 4.0 nm, and grains of 30 nm would bring the mean down to 0.269 W/(m K).

The formula for the coherence counts beating within one layer, chain or molecular unit as flow, even where no force joins that unit to the next. So it can overstate the conductivity across weak bonds, and with it the mean, which the bar doesn't cover. In S4 91% of the rms force at 600 K isn't harmonic, so its values at that temperature and above are rough. For Li in S4 45% of the rms force isn't harmonic at 100 K, so that element's motion is rough from there. No separate long-range electric term is added to the phonons, so the splitting of longitudinal from transverse optical modes is missing at Γ and rough near it. The values are for a perfect crystal, and assume that the phase survives at each temperature.

The terms between branches here have Lorentzian lines, which overstate the pairs of modes that lie far apart in frequency. A rough test took the modes as damped oscillators instead, with 16 wave vectors, a small supercell and the widths found before. At 300 K it lowers the mean conductivity of S4 by 10%, or 15% in the worst direction. So the values with Lorentzians are probably too high by about that much, which their bars don't cover.

These values are the first run's, whose Lorentzian lines overstate the terms between branches. Those of the later run, with no mesh and with damped oscillators, replace them.

## Inelastic neutron scattering of polymorph S4

The phonons here are calculated in the learned interatomic potential that was used for the structure search.

A neutron that creates a phonon loses that phonon's energy, so the scattering at each momentum transfer Q maps the spectrum. For one mode of angular frequency ω and eigenvector e, the strength is |Σ b·exp(−Q·U·Q/2)·(Q·e)/√m|²·(n + 1)·ħ/(2ω). Σ runs over the primitive cell's N atoms, b is the natural element's coherent scattering length in pymatgen's table, U the atom's mean square displacement, m its mass and n the mode's occupation. The dynamical matrix is taken at Q with the atoms' positions in its phases, so e already holds the phase factor through which the atoms interfere. S(Q, E) is the sum of the strengths in an energy bin, averaged over the directions of Q, and divided by N and by the bin's width. Modes under 0.1 THz are left out.

### Polymorph S4

The phonons are the learned potential's, from a supercell of 1470 atoms. In each of 40 shells of Q, 0.25 1/Å thick, 100 vectors were drawn at random. The table gives S(Q, E) in thousandths of fm² per meV and atom, averaged over ranges of Q in 1/Å. Empty rows are skipped. Below the optical modes the scattering comes from few of the vectors, and is the least sure. Warming fills the low modes, but its thermal factor also weakens every one-phonon line, so the warm spectrum can lie under the cold one at high energies.

| Energy (meV) | 20 K, Q 0 to 2 | 20 K, Q 2 to 4 | 20 K, Q 4 to 6 | 20 K, Q 6 to 8 | 20 K, Q 8 to 10 | 300 K, Q 2 to 10 |
| --- | --- | --- | --- | --- | --- | --- |
| 0.0 to 1.2 | 4.5 | 73.2 | 190.6 | 331.4 | 464.9 | 710.7 |
| 1.2 to 2.5 | 24.0 | 265.4 | 533.8 | 1030.6 | 1545.1 | 1624.8 |
| 2.5 to 3.7 | 32.2 | 310.9 | 718.2 | 1206.7 | 1680.1 | 1429.7 |
| 3.7 to 5.0 | 21.5 | 198.7 | 453.0 | 759.6 | 1004.2 | 799.2 |
| 5.0 to 6.2 | 18.6 | 167.7 | 380.8 | 648.3 | 889.0 | 522.7 |
| 6.2 to 7.5 | 21.7 | 166.0 | 404.9 | 660.9 | 920.6 | 452.4 |
| 7.5 to 8.7 | 18.8 | 146.3 | 351.0 | 584.2 | 802.6 | 357.9 |
| 8.7 to 10.0 | 15.2 | 109.9 | 263.4 | 492.7 | 660.8 | 260.5 |
| 10.0 to 11.2 | 12.4 | 97.9 | 236.6 | 389.6 | 539.8 | 201.7 |
| 11.2 to 12.4 | 12.7 | 91.9 | 239.4 | 401.1 | 542.4 | 184.9 |
| 12.4 to 13.7 | 9.4 | 72.8 | 177.8 | 310.2 | 419.9 | 132.5 |
| 13.7 to 14.9 | 14.1 | 102.9 | 255.5 | 430.1 | 582.1 | 168.5 |
| 14.9 to 16.2 | 13.3 | 89.6 | 227.5 | 387.8 | 521.2 | 135.0 |
| 16.2 to 17.4 | 8.5 | 56.3 | 136.3 | 227.9 | 302.3 | 85.6 |
| 17.4 to 18.7 | 7.3 | 47.6 | 117.8 | 204.7 | 286.6 | 73.6 |
| 18.7 to 19.9 | 5.1 | 32.3 | 78.2 | 133.7 | 202.3 | 51.8 |
| 19.9 to 21.1 | 5.5 | 32.8 | 82.8 | 139.3 | 185.1 | 49.7 |
| 21.1 to 22.4 | 5.5 | 35.7 | 87.9 | 155.1 | 213.5 | 50.2 |
| 22.4 to 23.6 | 0.7 | 4.6 | 12.8 | 22.7 | 30.3 | 7.1 |
| 23.6 to 24.9 | 6.0 | 41.0 | 98.8 | 166.9 | 248.1 | 60.8 |
| 24.9 to 26.1 | 3.2 | 23.4 | 55.3 | 95.4 | 135.6 | 33.1 |
| 26.1 to 27.4 | 1.6 | 9.7 | 24.5 | 43.2 | 59.3 | 15.9 |
| 27.4 to 28.6 | 0.4 | 2.1 | 5.2 | 11.0 | 14.3 | 3.5 |
| 28.6 to 29.9 | 2.3 | 14.6 | 35.4 | 61.8 | 88.8 | 18.2 |
| 29.9 to 31.1 | 2.4 | 14.2 | 37.3 | 64.6 | 92.0 | 20.8 |
| 31.1 to 32.3 | 0.1 | 0.6 | 1.3 | 4.0 | 4.5 | 1.0 |
| 32.3 to 33.6 | 0.2 | 1.8 | 3.9 | 7.2 | 10.5 | 2.3 |
| 33.6 to 34.8 | 2.0 | 12.2 | 28.3 | 50.4 | 77.5 | 14.5 |
| 34.8 to 36.1 | 4.2 | 31.1 | 71.7 | 128.3 | 181.4 | 34.3 |
| 36.1 to 37.3 | 4.5 | 30.7 | 72.1 | 133.0 | 182.4 | 35.3 |
| 37.3 to 38.6 | 0.7 | 5.5 | 13.6 | 22.7 | 29.1 | 5.6 |
| 38.6 to 39.8 | 0.1 | 0.8 | 2.0 | 4.6 | 5.8 | 0.9 |
| 39.8 to 41.1 | 3.6 | 18.8 | 52.8 | 83.5 | 120.7 | 20.8 |
| 41.1 to 42.3 | 6.7 | 28.6 | 84.7 | 138.3 | 198.5 | 34.4 |
| 42.3 to 43.5 | 1.9 | 10.7 | 29.2 | 47.0 | 66.9 | 11.4 |
| 43.5 to 44.8 | 3.6 | 20.4 | 53.9 | 94.9 | 129.1 | 22.3 |
| 44.8 to 46.0 | 3.7 | 18.8 | 51.4 | 87.5 | 114.9 | 18.8 |
| 46.0 to 47.3 | 2.2 | 11.0 | 30.3 | 47.5 | 66.8 | 10.7 |
| 47.3 to 48.5 | 0.3 | 1.1 | 3.1 | 5.8 | 7.6 | 1.1 |

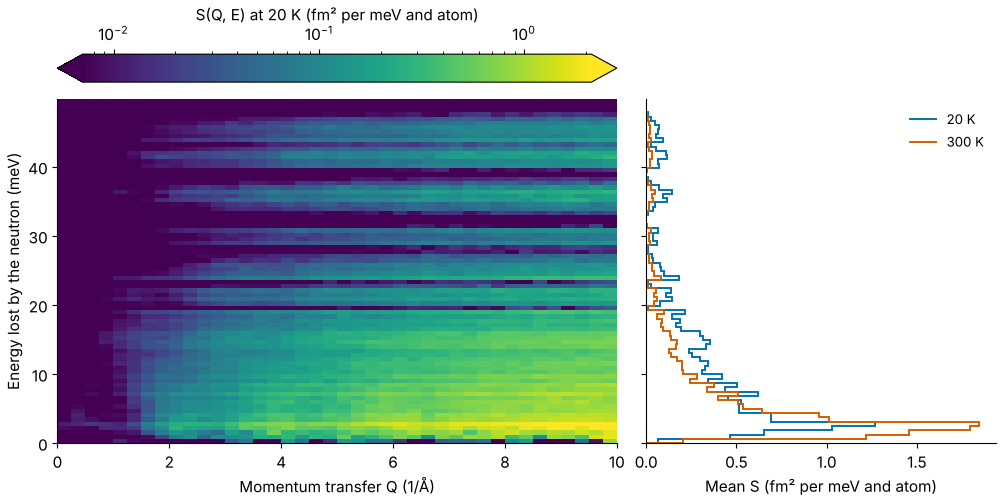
The coherent one-phonon scattering by a powder of S4 at 20 K (left, on a logarithmic scale), and its mean over Q from 2 to 10 1/Å at two temperatures (right). The speckle comes from sampling 100 vectors in each shell of Q.

These are the peaks of the mean spectrum at 20 K. A peak is a bin, 0.62 meV wide, that stands over three combined standard errors above the dip between it and any higher one. The search starts after the first bin that lies wholly above 0.1 THz, and at most the ten highest are listed.

| Energy (meV) | THz | S (fm² per meV and atom) | Standard error of S over ten batches of directions |
| --- | --- | --- | --- |
| 2.8 | 0.68 | 1.2672 | ±0.0198 |
| 7.2 | 1.73 | 0.6206 | ±0.0081 |
| 8.4 | 2.03 | 0.5055 | ±0.0052 |
| 9.6 | 2.33 | 0.4189 | ±0.0064 |
| 11.5 | 2.78 | 0.3417 | ±0.0078 |
| 14.6 | 3.53 | 0.3554 | ±0.0049 |
| 17.7 | 4.29 | 0.1860 | ±0.0028 |
| 19.0 | 4.59 | 0.2128 | ±0.0039 |
| 20.8 | 5.04 | 0.1411 | ±0.0034 |
| 23.9 | 5.79 | 0.1802 | ±0.0033 |

### Limits

As a test, six supercells were drawn from the harmonic phonons' own distribution of displacements, with zero-point motion. This is the rms force that the harmonic constants miss in them, as a share of the whole, at the first of 100, 300 and 600 K where it passes 40%. The test's supercell is smaller than the phonons', and has harmonic constants of its own. A large share need not shift an element's mean frequency much.

| T (K) | All atoms of S4 | Li | Cl | Pd | Sn |
| --- | --- | --- | --- | --- | --- |
| 100 | 20% | 45% | 22% | 15% | 17% |
| 600 | 91% | 99% | 92% | 32% | 42% |

The bars cover the sampling alone. Incoherent scattering, absorption, scattering by several phonons and the modes' widths are left out, as is which Q and E an instrument can reach. In S4 91% of the rms force at 600 K isn't harmonic, so its values at that temperature and above are rough. For Li in S4 45% of the rms force isn't harmonic at 100 K, so that element's motion is rough from there. No separate long-range electric term is added to the phonons, so the splitting of longitudinal from transverse optical modes is missing at Γ and rough near it.

## Powder patterns and thermal motion of polymorph S4

DFT here is VASP in r²SCAN+rVV10.

The phonons here are calculated in the learned interatomic potential that was used for the structure search.

A powder pattern is how a laboratory would recognise the phase. The lines' places follow from the cell by Bragg's law, λ = 2d sin θ, and their strengths from the structure factor F = Σ f·exp(−2π² g·U·g)·exp(2πi g·r), summed over the atoms. Here g is the reciprocal vector of length 1/d, r an atom's place, U its tensor of mean square displacements, and f its scattering strength. For X-rays f starts at the atomic number and falls with sin θ/λ, and for neutrons it's a fixed length, which doesn't grow with the atomic number. Both come from standard tables for neutral, natural atoms. The wavelength is set to λ = 1.5406 Å (copper Kα₁) throughout.

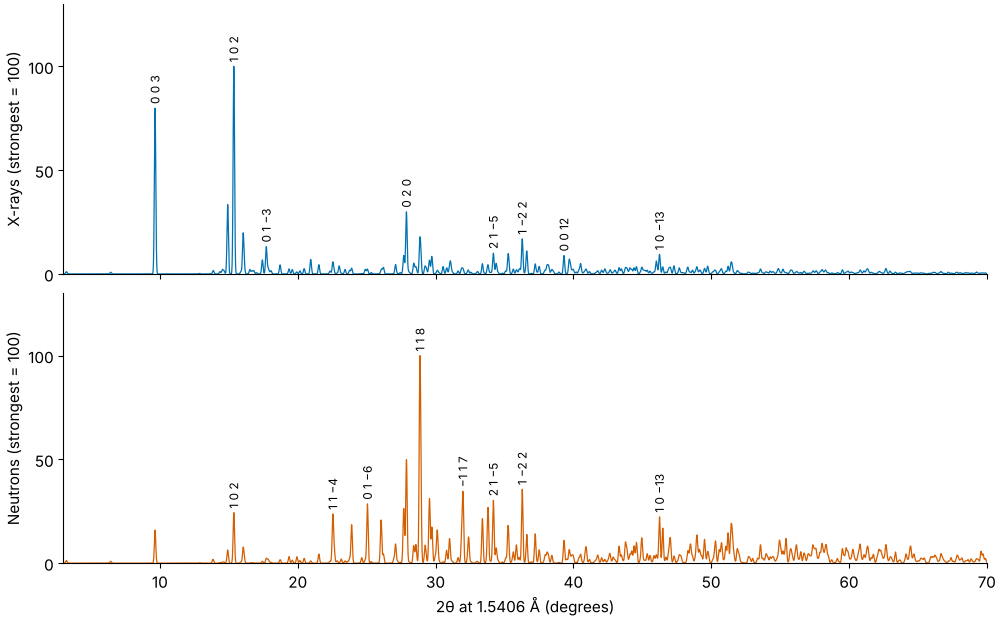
The calculated powder pattern of S4, for X-rays (top) and neutrons (bottom). Lines are given a full width of 0.12°, and some strong peaks are labelled, in the conventional cell of S4, by the reflection that adds the most at their top.

### Polymorph S4

DFT's static cell, in P1, has a = 6.357, b = 6.634 and c = 27.814 Å, with α = 83.3°, β = 84.4° and γ = 72.7°. The thermal strain comes from the learned potential's phonons in twelve strained cells. To first order it is the elastic compliance times Σ E·γ/V, where E is a mode's energy with its zero-point part, γ its Grüneisen tensor and V the volume. At 300 K that gives 2.23%, 1.97% and −0.17% along a, b and c. The cell then has a = 6.500, b = 6.765 and c = 27.768 Å, with α = 82.5°, β = 84.2° and γ = 71.8°, which is 3.4% larger in volume. The fractional coordinates are left as DFT's.

#### Thermal motion

An atom of mass m has U = Σ E·e·e*/(m·ω²), averaged over the mesh's wave vectors and summed over the branches, where E is a mode's energy with its zero-point part and e the atom's part of its eigenvector. These come from the learned potential's harmonic phonons, on a mesh of 12×12×2. A finite mesh misses a little of the longest waves' motion. At 300 K the distinct sites have the following, in Å², with B = 8π²U for the mean.

| Element and Wyckoff letter | x | y | z | Least U | Middle | Greatest | Mean U | B |
| --- | --- | --- | --- | --- | --- | --- | --- | --- |
| Li a | 0.5062 | 0.2563 | 0.2497 | 0.0362 | 0.0488 | 0.1225 | 0.0692 | 5.46 |
| Li a | 0.8416 | 0.2754 | 0.5844 | 0.0313 | 0.0430 | 0.0960 | 0.0568 | 4.48 |
| Li a | 0.1013 | 0.3375 | 0.9094 | 0.0354 | 0.0402 | 0.0724 | 0.0493 | 3.89 |
| Cl a | 0.1904 | 0.1361 | 0.2760 | 0.0312 | 0.0438 | 0.0527 | 0.0426 | 3.36 |
| Cl a | 0.7035 | 0.7683 | 0.1361 | 0.0200 | 0.0340 | 0.1164 | 0.0568 | 4.48 |
| Cl a | 0.8122 | 0.2085 | 0.1862 | 0.0260 | 0.0474 | 0.0698 | 0.0477 | 3.77 |
| Cl a | 0.2980 | 0.6367 | 0.2328 | 0.0259 | 0.0471 | 0.0600 | 0.0444 | 3.50 |
| Cl a | 0.5954 | 0.6523 | 0.0224 | 0.0253 | 0.0320 | 0.0433 | 0.0335 | 2.65 |
| Cl a | 0.2724 | 0.3844 | 0.1302 | 0.0305 | 0.0588 | 0.1429 | 0.0774 | 6.11 |
| Cl a | 0.6036 | 0.3447 | 0.3252 | 0.0237 | 0.0315 | 0.0548 | 0.0367 | 2.90 |
| Cl a | 0.0871 | 0.9926 | 0.0605 | 0.0268 | 0.0299 | 0.0408 | 0.0325 | 2.56 |
| Cl a | 0.7378 | 0.8274 | 0.2687 | 0.0247 | 0.0417 | 0.0695 | 0.0453 | 3.58 |
| Cl a | 0.5171 | 0.1664 | 0.6096 | 0.0290 | 0.0392 | 0.0478 | 0.0387 | 3.05 |
| Cl a | 0.1446 | 0.2877 | 0.5237 | 0.0261 | 0.0344 | 0.0553 | 0.0386 | 3.05 |
| Cl a | 0.0793 | 0.8250 | 0.4716 | 0.0235 | 0.0303 | 0.1202 | 0.0580 | 4.58 |
| Cl a | 0.6223 | 0.6645 | 0.5656 | 0.0257 | 0.0443 | 0.0494 | 0.0398 | 3.14 |
| Cl a | 0.0419 | 0.5861 | 0.3656 | 0.0281 | 0.0339 | 0.0429 | 0.0350 | 2.76 |
| Cl a | 0.6605 | 0.3452 | 0.4613 | 0.0319 | 0.0553 | 0.0884 | 0.0585 | 4.62 |
| Cl a | 0.9300 | 0.3742 | 0.6589 | 0.0224 | 0.0297 | 0.0437 | 0.0319 | 2.52 |
| Cl a | 0.5335 | 0.9287 | 0.4028 | 0.0278 | 0.0427 | 0.0461 | 0.0389 | 3.07 |
| Cl a | 0.0613 | 0.8582 | 0.6016 | 0.0244 | 0.0397 | 0.0556 | 0.0399 | 3.15 |
| Cl a | 0.7855 | 0.2293 | 0.9540 | 0.0217 | 0.0245 | 0.0359 | 0.0274 | 2.16 |
| Cl a | 0.4578 | 0.3323 | 0.8571 | 0.0246 | 0.0335 | 0.0582 | 0.0388 | 3.06 |
| Cl a | 0.4133 | 0.8518 | 0.8045 | 0.0219 | 0.0294 | 0.1142 | 0.0552 | 4.36 |
| Cl a | 0.8753 | 0.7420 | 0.8915 | 0.0223 | 0.0392 | 0.0591 | 0.0402 | 3.17 |
| Cl a | 0.3661 | 0.6143 | 0.6992 | 0.0265 | 0.0352 | 0.0410 | 0.0342 | 2.70 |
| Cl a | 0.9874 | 0.3607 | 0.7971 | 0.0318 | 0.0563 | 0.1144 | 0.0675 | 5.33 |
| Cl a | 0.2352 | 0.4471 | 0.9764 | 0.0242 | 0.0282 | 0.0407 | 0.0311 | 2.45 |
| Cl a | 0.8598 | 0.9568 | 0.7353 | 0.0269 | 0.0412 | 0.0420 | 0.0367 | 2.90 |
| Cl a | 0.3054 | 0.9416 | 0.9274 | 0.0214 | 0.0321 | 0.0480 | 0.0338 | 2.67 |
| Pd a | 0.8325 | 0.8200 | 0.0472 | 0.0175 | 0.0245 | 0.0378 | 0.0266 | 2.10 |
| Pd a | 0.8396 | 0.3170 | 0.0364 | 0.0178 | 0.0252 | 0.0281 | 0.0237 | 1.87 |
| Pd a | 0.2689 | 0.7697 | 0.3876 | 0.0211 | 0.0243 | 0.0443 | 0.0299 | 2.36 |
| Pd a | 0.3045 | 0.2650 | 0.3816 | 0.0197 | 0.0248 | 0.0332 | 0.0259 | 2.04 |
| Pd a | 0.5946 | 0.7981 | 0.7204 | 0.0194 | 0.0243 | 0.0423 | 0.0286 | 2.26 |
| Pd a | 0.6296 | 0.2933 | 0.7148 | 0.0182 | 0.0245 | 0.0314 | 0.0247 | 1.95 |
| Sn a | 0.4021 | 0.7667 | 0.2999 | 0.0212 | 0.0292 | 0.0351 | 0.0285 | 2.25 |
| Sn a | 0.9054 | 0.4144 | 0.1165 | 0.0184 | 0.0288 | 0.0455 | 0.0309 | 2.44 |
| Sn a | 0.7259 | 0.7951 | 0.6325 | 0.0195 | 0.0288 | 0.0325 | 0.0269 | 2.13 |
| Sn a | 0.0438 | 0.1979 | 0.4506 | 0.0187 | 0.0299 | 0.0426 | 0.0304 | 2.40 |
| Sn a | 0.0055 | 0.8195 | 0.9621 | 0.0175 | 0.0242 | 0.0300 | 0.0239 | 1.89 |
| Sn a | 0.3732 | 0.2262 | 0.7847 | 0.0177 | 0.0285 | 0.0457 | 0.0306 | 2.42 |

| T (K) | Mean U of Li | Mean U of Cl | Mean U of Pd | Mean U of Sn |
| --- | --- | --- | --- | --- |
| 0 | 0.0124 | 0.0047 | 0.0021 | 0.0021 |
| 100 | 0.0236 | 0.0152 | 0.0092 | 0.0098 |
| 200 | 0.0404 | 0.0290 | 0.0178 | 0.0191 |
| 300 | 0.0584 | 0.0430 | 0.0266 | 0.0285 |
| 400 | 0.0768 | 0.0571 | 0.0354 | 0.0380 |
| 600 | 0.1141 | 0.0854 | 0.0529 | 0.0569 |
| 900 | 0.1703 | 0.1280 | 0.0794 | 0.0853 |

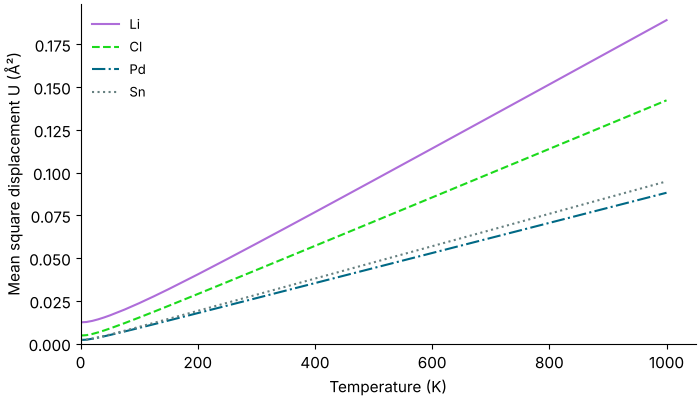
The harmonic mean square displacement along one direction in S4, averaged over directions and over each element's atoms. What remains at 0 K is zero-point motion.

#### The strongest X-ray line, worked through

For 1 0 2, d = 5.7623 Å, so 2θ = 15.36° and sin θ/λ = 0.0868 per Å. Each element's sum is over its atoms in the calculated cell of 42, and holds their phases and thermal factors.

| Element | f (electrons) | Sum, real part | Imaginary part |
| --- | --- | --- | --- |
| Li | 2.33 | 2.732 | −0.368 |
| Cl | 15.63 | −0.068 | 1.524 |
| Pd | 43.81 | 5.412 | 0.298 |
| Sn | 47.13 | 5.307 | −0.394 |

Adding f times each sum gives |F| = 492.8 electrons. The line's strength is |F|² times the number of equivalent reflections, 2, times the Lorentz and polarisation factor (1 + cos²2θ)/(sin²θ·cos θ) = 109.0. Neutrons have the same form without the factor 1 + cos²2θ.

#### Lines

From 2θ = 3.1° to 70°, 391 distinct reflections reach 1% of the strongest for X-rays or for neutrons. These are the 150 strongest. Reflections that overlap are listed apart.

| h k l | d (Å) | 2θ (°) | Equivalents | X-ray F (electrons) | X-ray strength (strongest = 100) | Neutron F (fm) | Neutron strength (strongest = 100) |
| --- | --- | --- | --- | --- | --- | --- | --- |
| 0 0 3 | 9.1584 | 9.65 | 2 | 274.9 | 79.9 | 31.1 | 19.8 |
| 1 0 −1 | 5.9336 | 14.92 | 2 | 276.6 | 33.5 | 30.2 | 7.9 |
| 1 0 2 | 5.7623 | 15.36 | 2 | 492.8 | 100.0 | 61.0 | 30.2 |
| 0 1 3 | 5.5206 | 16.04 | 2 | 223.7 | 18.9 | 34.5 | 8.9 |
| 1 1 −1 | 5.0830 | 17.43 | 2 | 146.1 | 6.8 | 13.3 | 1.1 |
| 0 1 −3 | 5.0022 | 17.72 | 2 | 206.0 | 13.1 | 21.6 | 2.9 |
| 0 0 6 | 4.5792 | 19.37 | 2 | 97.1 | 2.4 | 27.6 | 3.9 |
| 1 0 −4 | 4.4485 | 19.94 | 2 | 18.8 | 0.1 | 27.5 | 3.7 |
| 1 0 5 | 4.2380 | 20.94 | 2 | 178.6 | 6.9 | 17.2 | 1.3 |
| 1 1 5 | 4.1231 | 21.54 | 2 | 147.3 | 4.5 | 36.0 | 5.5 |
| 1 1 −4 | 3.9402 | 22.55 | 2 | 174.3 | 5.7 | 86.0 | 28.4 |
| 0 1 6 | 3.9223 | 22.65 | 2 | 63.2 | 0.7 | 42.2 | 6.8 |
| −1 1 1 | 3.8624 | 23.01 | 2 | 147.3 | 3.9 | 9.4 | 0.3 |
| 1 −1 2 | 3.7184 | 23.91 | 2 | 129.7 | 2.8 | 81.9 | 23.0 |
| −1 1 3 | 3.6096 | 24.64 | 2 | 38.3 | 0.2 | 31.9 | 3.3 |
| 0 1 −6 | 3.5509 | 25.06 | 2 | 119.9 | 2.2 | 105.2 | 34.7 |
| −1 1 4 | 3.4182 | 26.05 | 2 | 91.8 | 1.2 | 92.8 | 25.0 |
| 1 1 7 | 3.3957 | 26.22 | 2 | 149.3 | 3.0 | 42.9 | 5.3 |
| 1 2 2 | 3.2880 | 27.10 | 2 | 189.7 | 4.6 | 64.9 | 11.4 |
| 1 0 −7 | 3.2190 | 27.69 | 2 | 261.2 | 8.3 | 110.1 | 31.4 |
| 0 1 −7 | 3.1989 | 27.87 | 2 | 96.3 | 1.1 | 52.1 | 6.9 |
| 0 2 0 | 3.1966 | 27.89 | 2 | 464.8 | 25.8 | 108.5 | 30.0 |
| 1 2 −1 | 3.1954 | 27.90 | 2 | 106.0 | 1.3 | 98.0 | 24.5 |
| 1 −1 5 | 3.1394 | 28.41 | 2 | 124.0 | 1.8 | 48.7 | 5.9 |
| 0 2 −1 | 3.1377 | 28.42 | 2 | 163.9 | 3.1 | 43.0 | 4.5 |
| 0 2 3 | 3.1215 | 28.57 | 2 | 144.0 | 2.4 | 65.1 | 10.3 |
| 1 1 8 | 3.0912 | 28.86 | 2 | 349.0 | 13.5 | 204.4 | 100.0 |
| 2 0 1 | 3.0844 | 28.92 | 2 | 242.5 | 6.5 | 133.3 | 42.3 |
| 0 0 9 | 3.0528 | 29.23 | 2 | 176.0 | 3.3 | 56.3 | 7.4 |
| 2 0 2 | 3.0488 | 29.27 | 2 | 23.6 | 0.1 | 39.0 | 3.5 |
| 2 1 4 | 3.0227 | 29.53 | 2 | 165.1 | 2.9 | 63.6 | 9.3 |
| 2 1 −2 | 3.0186 | 29.57 | 2 | 195.7 | 4.0 | 116.4 | 31.0 |
| 1 2 5 | 3.0028 | 29.73 | 2 | 282.8 | 8.3 | 88.4 | 17.7 |
| −1 1 6 | 2.9988 | 29.77 | 2 | 39.8 | 0.2 | 46.6 | 4.9 |
| 2 0 3 | 2.9788 | 29.97 | 2 | 23.8 | 0.1 | 38.9 | 3.4 |
| 2 0 −2 | 2.9668 | 30.10 | 2 | 89.5 | 0.8 | 71.1 | 11.2 |
| 1 1 −7 | 2.9622 | 30.14 | 2 | 107.9 | 1.2 | 70.4 | 10.9 |
| 0 1 −8 | 2.9015 | 30.79 | 2 | 83.7 | 0.7 | 47.2 | 4.7 |
| 2 0 4 | 2.8811 | 31.01 | 2 | 176.7 | 3.0 | 82.8 | 14.3 |
| 0 1 9 | 2.8744 | 31.09 | 2 | 228.7 | 5.0 | 22.7 | 1.1 |
| 1 1 9 | 2.8259 | 31.64 | 2 | 125.8 | 1.4 | 40.7 | 3.3 |
| 1 2 −4 | 2.8036 | 31.89 | 2 | 157.3 | 2.2 | 85.8 | 14.6 |
| −1 1 7 | 2.7953 | 31.99 | 2 | 159.7 | 2.3 | 142.9 | 40.3 |
| 0 2 6 | 2.7603 | 32.41 | 2 | 33.6 | 0.1 | 79.2 | 12.1 |
| 2 2 1 | 2.6806 | 33.40 | 2 | 237.8 | 4.6 | 116.4 | 24.6 |
| 0 1 −9 | 2.6491 | 33.81 | 2 | 198.9 | 3.1 | 129.6 | 29.9 |
| 2 1 −5 | 2.6202 | 34.19 | 2 | 346.5 | 9.2 | 140.9 | 34.6 |
| 2 2 4 | 2.6050 | 34.40 | 2 | 255.8 | 5.0 | 70.0 | 8.4 |
| 1 −1 8 | 2.5446 | 35.24 | 2 | 84.8 | 0.5 | 65.8 | 7.1 |
| −1 2 1 | 2.5433 | 35.26 | 2 | 262.2 | 5.0 | 67.2 | 7.4 |
| 1 −2 0 | 2.5408 | 35.30 | 2 | 188.3 | 2.5 | 67.1 | 7.4 |
| 1 −2 1 | 2.5169 | 35.64 | 2 | 182.7 | 2.3 | 64.2 | 6.7 |
| 2 0 7 | 2.5026 | 35.85 | 2 | 135.6 | 1.3 | 66.1 | 7.0 |
| 1 −2 2 | 2.4734 | 36.29 | 2 | 490.3 | 16.3 | 167.2 | 43.7 |
| 1 0 −10 | 2.4520 | 36.62 | 2 | 378.8 | 9.5 | 94.7 | 13.8 |
| 1 −2 3 | 2.4132 | 37.23 | 2 | 263.1 | 4.4 | 103.7 | 16.0 |
| 1 1 11 | 2.3951 | 37.52 | 2 | 238.6 | 3.6 | 73.5 | 7.9 |
| 1 0 11 | 2.3680 | 37.97 | 2 | 56.3 | 0.2 | 51.9 | 3.9 |
| 2 2 7 | 2.3609 | 38.09 | 2 | 242.9 | 3.6 | 52.4 | 3.9 |
| 1 −2 4 | 2.3400 | 38.44 | 2 | 139.6 | 1.2 | 54.4 | 4.2 |
| 0 0 12 | 2.2896 | 39.32 | 2 | 395.7 | 8.9 | 100.1 | 13.5 |
| −1 1 10 | 2.2691 | 39.69 | 2 | 231.7 | 3.0 | 64.4 | 5.5 |
| 1 −2 5 | 2.2578 | 39.90 | 2 | 143.5 | 1.1 | 53.9 | 3.8 |
| 1 3 2 | 2.2526 | 39.99 | 2 | 189.4 | 2.0 | 54.3 | 3.9 |
| 2 0 −8 | 2.2242 | 40.52 | 2 | 304.3 | 4.9 | 62.7 | 5.0 |
| 2 1 −8 | 2.2064 | 40.87 | 2 | 154.6 | 1.2 | 63.2 | 5.0 |
| 1 3 −1 | 2.2027 | 40.94 | 2 | 173.6 | 1.6 | 74.2 | 6.9 |
| 0 1 −12 | 2.0873 | 43.31 | 2 | 182.7 | 1.5 | 77.0 | 6.7 |
| 3 1 5 | 2.0798 | 43.48 | 2 | 106.9 | 0.5 | 56.5 | 3.6 |
| 2 3 4 | 2.0663 | 43.78 | 2 | 235.1 | 2.5 | 99.2 | 11.0 |
| 0 3 5 | 2.0610 | 43.89 | 2 | 123.4 | 0.7 | 57.2 | 3.6 |
| 3 1 −3 | 2.0515 | 44.11 | 2 | 227.7 | 2.3 | 63.2 | 4.4 |
| 1 3 −4 | 2.0457 | 44.24 | 2 | 187.6 | 1.5 | 74.8 | 6.1 |
| 3 2 3 | 2.0386 | 44.40 | 2 | 224.9 | 2.2 | 90.2 | 8.9 |
| 3 1 6 | 2.0316 | 44.56 | 2 | 201.0 | 1.7 | 90.0 | 8.8 |
| 0 3 6 | 2.0145 | 44.96 | 2 | 236.0 | 2.3 | 115.3 | 14.2 |
| 1 3 8 | 1.9977 | 45.36 | 2 | 194.7 | 1.6 | 61.9 | 4.0 |
| 2 2 −8 | 1.9701 | 46.03 | 2 | 292.1 | 3.4 | 51.4 | 2.7 |
| 1 0 −13 | 1.9612 | 46.25 | 2 | 409.5 | 6.6 | 157.0 | 25.0 |
| 3 2 6 | 1.9519 | 46.49 | 2 | 280.0 | 3.1 | 131.8 | 17.5 |
| 2 3 7 | 1.9512 | 46.51 | 2 | 74.2 | 0.2 | 57.5 | 3.3 |
| 2 −2 1 | 1.9360 | 46.89 | 2 | 200.3 | 1.5 | 63.2 | 4.0 |
| 1 1 14 | 1.9323 | 46.99 | 2 | 177.7 | 1.2 | 76.2 | 5.7 |
| 3 2 −3 | 1.9299 | 47.05 | 2 | 237.4 | 2.1 | 94.9 | 8.9 |
| 3 2 −4 | 1.8817 | 48.33 | 2 | 130.7 | 0.6 | 65.1 | 4.0 |
| 3 1 −6 | 1.8774 | 48.45 | 2 | 118.8 | 0.5 | 71.2 | 4.8 |
| −1 1 13 | 1.8754 | 48.50 | 2 | 73.6 | 0.2 | 59.9 | 3.4 |
| 1 1 −13 | 1.8745 | 48.53 | 2 | 28.6 | 0.0 | 75.1 | 5.3 |
| 2 1 −11 | 1.8601 | 48.93 | 2 | 56.0 | 0.1 | 74.8 | 5.2 |
| 0 3 −6 | 1.8591 | 48.96 | 2 | 145.5 | 0.7 | 66.6 | 4.1 |
| 2 −1 10 | 1.8576 | 49.00 | 2 | 77.5 | 0.2 | 77.1 | 5.5 |
| 3 1 9 | 1.8520 | 49.16 | 2 | 106.6 | 0.4 | 70.0 | 4.5 |
| −2 2 5 | 1.8464 | 49.31 | 2 | 75.3 | 0.2 | 64.5 | 3.8 |
| 0 3 9 | 1.8402 | 49.49 | 2 | 154.6 | 0.8 | 66.9 | 4.1 |
| 1 3 −7 | 1.8391 | 49.52 | 2 | 230.2 | 1.8 | 103.0 | 9.6 |
| 0 0 15 | 1.8317 | 49.74 | 2 | 236.7 | 1.9 | 63.0 | 3.6 |
| 0 1 15 | 1.8118 | 50.32 | 2 | 202.2 | 1.3 | 116.8 | 12.0 |
| 3 −1 0 | 1.8035 | 50.57 | 2 | 105.0 | 0.4 | 84.6 | 6.2 |
| 1 2 14 | 1.7984 | 50.72 | 2 | 242.2 | 1.9 | 91.9 | 7.3 |
| −3 1 1 | 1.7965 | 50.78 | 2 | 148.0 | 0.7 | 79.5 | 5.5 |
| 1 3 11 | 1.7871 | 51.07 | 2 | 116.9 | 0.4 | 86.9 | 6.5 |
| −3 1 2 | 1.7820 | 51.22 | 2 | 220.2 | 1.5 | 116.2 | 11.5 |
| 2 2 13 | 1.7817 | 51.23 | 2 | 238.3 | 1.8 | 81.1 | 5.6 |
| 0 2 −12 | 1.7755 | 51.43 | 2 | 308.9 | 3.0 | 103.6 | 9.1 |
| 2 −1 11 | 1.7752 | 51.43 | 2 | 148.3 | 0.7 | 90.3 | 6.9 |
| 3 2 −6 | 1.7728 | 51.51 | 2 | 341.2 | 3.6 | 126.8 | 13.6 |
| 3 3 0 | 1.7708 | 51.57 | 2 | 130.0 | 0.5 | 83.4 | 5.9 |
| 1 3 −8 | 1.7681 | 51.65 | 2 | 113.2 | 0.4 | 66.3 | 3.7 |
| −3 1 3 | 1.7607 | 51.89 | 2 | 189.3 | 1.1 | 90.2 | 6.8 |
| −2 2 8 | 1.7091 | 53.58 | 2 | 285.1 | 2.3 | 116.3 | 10.7 |
| 2 −1 12 | 1.6965 | 54.01 | 2 | 107.5 | 0.3 | 66.3 | 3.4 |
| 1 4 2 | 1.6889 | 54.27 | 2 | 220.3 | 1.3 | 67.8 | 3.6 |
| 2 3 −8 | 1.6695 | 54.96 | 2 | 173.7 | 0.8 | 124.7 | 11.8 |
| 0 2 15 | 1.6663 | 55.07 | 2 | 102.9 | 0.3 | 86.9 | 5.7 |
| 1 4 5 | 1.6624 | 55.21 | 2 | 260.7 | 1.8 | 85.2 | 5.5 |
| 3 0 −9 | 1.6562 | 55.43 | 2 | 24.2 | 0.0 | 112.1 | 9.4 |
| 0 3 12 | 1.6484 | 55.72 | 2 | 181.2 | 0.8 | 74.7 | 4.2 |
| 2 4 1 | 1.6463 | 55.79 | 2 | 226.1 | 1.3 | 89.1 | 5.9 |
| 2 4 4 | 1.6440 | 55.88 | 2 | 221.9 | 1.3 | 67.3 | 3.4 |
| 1 4 −2 | 1.6380 | 56.10 | 2 | 65.6 | 0.1 | 74.4 | 4.1 |
| 3 3 9 | 1.6359 | 56.18 | 2 | 135.7 | 0.5 | 92.7 | 6.3 |
| 3 2 12 | 1.6272 | 56.51 | 2 | 166.1 | 0.7 | 81.3 | 4.8 |
| 2 −1 13 | 1.6216 | 56.72 | 2 | 184.8 | 0.8 | 71.3 | 3.7 |
| −2 2 10 | 1.6048 | 57.37 | 2 | 175.1 | 0.7 | 90.1 | 5.8 |
| 4 1 −1 | 1.6018 | 57.49 | 2 | 46.7 | 0.1 | 96.4 | 6.6 |
| 2 3 13 | 1.5989 | 57.60 | 2 | 64.4 | 0.1 | 80.8 | 4.6 |
| 2 4 7 | 1.5914 | 57.90 | 2 | 175.8 | 0.7 | 82.7 | 4.8 |
| 2 1 −14 | 1.5882 | 58.03 | 2 | 88.6 | 0.2 | 70.5 | 3.5 |
| 1 3 14 | 1.5822 | 58.27 | 2 | 186.9 | 0.8 | 72.3 | 3.6 |
| 3 0 12 | 1.5800 | 58.36 | 2 | 145.8 | 0.5 | 73.4 | 3.7 |
| 0 4 5 | 1.5797 | 58.37 | 2 | 71.5 | 0.1 | 76.2 | 4.0 |
| 4 2 5 | 1.5766 | 58.50 | 2 | 155.6 | 0.6 | 70.0 | 3.4 |
| −2 2 11 | 1.5519 | 59.52 | 2 | 291.0 | 1.9 | 98.4 | 6.5 |
| 2 2 16 | 1.5456 | 59.79 | 2 | 164.2 | 0.6 | 96.8 | 6.3 |
| 2 0 16 | 1.5424 | 59.92 | 2 | 189.2 | 0.8 | 82.9 | 4.6 |
| 1 −3 9 | 1.5334 | 60.31 | 2 | 104.5 | 0.2 | 78.8 | 4.1 |
| −2 3 4 | 1.5240 | 60.72 | 2 | 67.2 | 0.1 | 71.6 | 3.4 |
| 0 2 −15 | 1.5220 | 60.81 | 2 | 200.7 | 0.9 | 95.8 | 6.0 |
| 2 4 −5 | 1.5103 | 61.33 | 2 | 220.5 | 1.0 | 74.6 | 3.6 |
| 4 0 5 | 1.5088 | 61.40 | 2 | 139.9 | 0.4 | 78.0 | 3.9 |
| 3 4 0 | 1.5006 | 61.77 | 2 | 62.9 | 0.1 | 82.2 | 4.3 |
| 4 0 6 | 1.4894 | 62.29 | 2 | 170.1 | 0.6 | 93.8 | 5.5 |
| 0 4 9 | 1.4812 | 62.67 | 2 | 223.9 | 1.0 | 80.6 | 4.1 |
| 4 0 7 | 1.4664 | 63.37 | 2 | 153.2 | 0.5 | 81.0 | 4.0 |
| 0 2 −16 | 1.4507 | 64.14 | 2 | 145.1 | 0.4 | 77.5 | 3.6 |
| 3 3 −9 | 1.4453 | 64.41 | 2 | 149.7 | 0.4 | 79.9 | 3.8 |
| −1 3 13 | 1.4437 | 64.49 | 2 | 100.4 | 0.2 | 89.1 | 4.7 |
| 1 2 −16 | 1.4392 | 64.72 | 2 | 90.8 | 0.2 | 82.6 | 4.1 |
| 2 4 −8 | 1.4018 | 66.67 | 2 | 241.9 | 1.0 | 82.5 | 3.9 |
| −2 1 17 | 1.3500 | 69.58 | 2 | 167.7 | 0.4 | 107.3 | 6.2 |

### Limits

As a test, six supercells were drawn from the harmonic phonons' own distribution of displacements, with zero-point motion. This is the rms force that the harmonic constants miss in them, as a share of the whole, at the first of 100, 300 and 600 K where it passes 40%. The test's supercell is smaller than the phonons', and has harmonic constants of its own. A large share need not shift an element's mean frequency much.

| T (K) | All atoms of S4 | Li | Cl | Pd | Sn |
| --- | --- | --- | --- | --- | --- |
| 100 | 20% | 45% | 22% | 15% | 17% |
| 600 | 91% | 99% | 92% | 32% | 42% |

Texture, absorption, anomalous scattering and diffuse scattering are left out. In S4 91% of the rms force at 600 K isn't harmonic, so its values at that temperature and above are rough. For Li in S4 45% of the rms force isn't harmonic at 100 K, so that element's motion is rough from there. No separate long-range electric term is added to the phonons, so the splitting of longitudinal from transverse optical modes is missing at Γ and rough near it.

## Local structure and the atoms' vibrations of polymorph S4

The phonons here are calculated in the learned interatomic potential that was used for the structure search.

Total scattering and X-ray absorption fine structure see distances between atoms, blurred by vibration. Neighbours tend to move together, so the blur is less than their separate motions would give. For two atoms joined by the unit vector d, the mean square relative displacement is σ² = d·U₁·d + d·U₂·d − 2⟨(d·u₁)(d·u₂)⟩, where U is an atom's own mean square displacement and the last term is summed over all the phonons with their phases.

### Polymorph S4

The phonons are the learned potential's, from a supercell of 1470 atoms and a mesh of 12×12×2 wave vectors. Distances are those of its static structure, with no thermal expansion.

#### Near contacts

Each row is a set of contacts that symmetry makes equal, in the first shell of its two elements. Two elements are listed if their shortest distance is within 1.25 times the larger of their nearest-neighbour distances. A shell ends at the widest gap in their distances that begins within 1.35 times the shortest. σ² is in Å². The last column is the share of the two atoms' separate motion at 300 K that their moving together removes.

| Pair | Length (Å) | In the primitive cell | σ² at 20 K | σ² at 100 K | σ² at 200 K | σ² at 300 K | σ² at 450 K | σ² at 600 K | Correlation |
| --- | --- | --- | --- | --- | --- | --- | --- | --- | --- |
| Li–Cl | 2.355 | 1 | 0.0093 | 0.0098 | 0.0122 | 0.0157 | 0.0217 | 0.0280 | 80% |
| Li–Cl | 2.370 | 1 | 0.0092 | 0.0101 | 0.0129 | 0.0168 | 0.0233 | 0.0302 | 82% |
| Li–Cl | 2.371 | 1 | 0.0093 | 0.0099 | 0.0124 | 0.0160 | 0.0221 | 0.0286 | 82% |
| Li–Cl | 2.381 | 1 | 0.0092 | 0.0102 | 0.0131 | 0.0172 | 0.0239 | 0.0310 | 79% |
| Li–Cl | 2.390 | 1 | 0.0102 | 0.0109 | 0.0140 | 0.0184 | 0.0257 | 0.0334 | 84% |
| Li–Cl | 2.436 | 1 | 0.0097 | 0.0110 | 0.0147 | 0.0195 | 0.0274 | 0.0357 | 69% |
| Li–Cl | 2.464 | 1 | 0.0129 | 0.0151 | 0.0217 | 0.0299 | 0.0429 | 0.0563 | 81% |
| Li–Cl | 2.464 | 1 | 0.0104 | 0.0124 | 0.0173 | 0.0234 | 0.0333 | 0.0435 | 68% |
| Li–Cl | 2.464 | 1 | 0.0114 | 0.0128 | 0.0177 | 0.0238 | 0.0339 | 0.0443 | 68% |
| Li–Cl | 2.542 | 1 | 0.0160 | 0.0198 | 0.0306 | 0.0431 | 0.0628 | 0.0828 | 66% |
| Li–Cl | 2.542 | 1 | 0.0127 | 0.0158 | 0.0234 | 0.0324 | 0.0468 | 0.0615 | 57% |
| Li–Cl | 2.545 | 1 | 0.0152 | 0.0186 | 0.0284 | 0.0398 | 0.0579 | 0.0763 | 56% |
| Li–Cl | 2.689 | 1 | 0.0187 | 0.0270 | 0.0448 | 0.0644 | 0.0948 | 0.1255 | 40% |
| Li–Cl | 2.730 | 1 | 0.0224 | 0.0388 | 0.0684 | 0.0997 | 0.1477 | 0.1961 | 22% |
| Li–Cl | 2.849 | 1 | 0.0258 | 0.0593 | 0.1096 | 0.1616 | 0.2406 | 0.3199 | −5% |
| Pd–Cl | 2.300 | 1 | 0.0020 | 0.0021 | 0.0025 | 0.0032 | 0.0045 | 0.0058 | 96% |
| Pd–Cl | 2.300 | 1 | 0.0020 | 0.0021 | 0.0025 | 0.0032 | 0.0045 | 0.0058 | 96% |
| Pd–Cl | 2.303 | 1 | 0.0020 | 0.0021 | 0.0025 | 0.0032 | 0.0044 | 0.0057 | 94% |
| Pd–Cl | 2.303 | 1 | 0.0020 | 0.0021 | 0.0025 | 0.0032 | 0.0044 | 0.0057 | 94% |
| Pd–Cl | 2.305 | 1 | 0.0020 | 0.0020 | 0.0025 | 0.0032 | 0.0044 | 0.0056 | 95% |
| Pd–Cl | 2.307 | 1 | 0.0020 | 0.0021 | 0.0025 | 0.0032 | 0.0044 | 0.0057 | 94% |
| Pd–Cl | 2.307 | 1 | 0.0020 | 0.0021 | 0.0025 | 0.0032 | 0.0044 | 0.0057 | 94% |
| Pd–Cl | 2.308 | 1 | 0.0020 | 0.0021 | 0.0025 | 0.0032 | 0.0044 | 0.0057 | 94% |
| Pd–Cl | 2.310 | 1 | 0.0021 | 0.0021 | 0.0026 | 0.0034 | 0.0046 | 0.0060 | 95% |
| Pd–Cl | 2.317 | 1 | 0.0021 | 0.0022 | 0.0027 | 0.0034 | 0.0047 | 0.0061 | 96% |
| Pd–Cl | 2.318 | 1 | 0.0021 | 0.0022 | 0.0027 | 0.0035 | 0.0048 | 0.0062 | 94% |
| Pd–Cl | 2.319 | 1 | 0.0021 | 0.0022 | 0.0027 | 0.0034 | 0.0048 | 0.0062 | 96% |
| Pd–Cl | 2.465 | 1 | 0.0029 | 0.0033 | 0.0047 | 0.0064 | 0.0092 | 0.0121 | 86% |
| Pd–Cl | 2.465 | 1 | 0.0029 | 0.0033 | 0.0046 | 0.0064 | 0.0092 | 0.0120 | 86% |
| Pd–Cl | 2.493 | 1 | 0.0030 | 0.0035 | 0.0051 | 0.0070 | 0.0102 | 0.0134 | 83% |
| Pd–Cl | 2.520 | 1 | 0.0031 | 0.0036 | 0.0053 | 0.0074 | 0.0107 | 0.0141 | 83% |
| Pd–Cl | 2.531 | 1 | 0.0032 | 0.0038 | 0.0056 | 0.0078 | 0.0113 | 0.0149 | 83% |
| Pd–Cl | 2.544 | 1 | 0.0032 | 0.0038 | 0.0057 | 0.0080 | 0.0116 | 0.0152 | 82% |
| Sn–Cl | 2.318 | 1 | 0.0017 | 0.0017 | 0.0020 | 0.0024 | 0.0033 | 0.0042 | 97% |
| Sn–Cl | 2.324 | 1 | 0.0017 | 0.0018 | 0.0020 | 0.0025 | 0.0034 | 0.0044 | 97% |
| Sn–Cl | 2.325 | 1 | 0.0017 | 0.0018 | 0.0022 | 0.0027 | 0.0037 | 0.0047 | 95% |
| Sn–Cl | 2.326 | 1 | 0.0017 | 0.0018 | 0.0021 | 0.0026 | 0.0034 | 0.0044 | 97% |
| Sn–Cl | 2.330 | 1 | 0.0017 | 0.0018 | 0.0022 | 0.0027 | 0.0037 | 0.0048 | 95% |
| Sn–Cl | 2.341 | 1 | 0.0018 | 0.0018 | 0.0022 | 0.0028 | 0.0037 | 0.0048 | 94% |
| Sn–Cl | 2.343 | 1 | 0.0018 | 0.0018 | 0.0022 | 0.0027 | 0.0037 | 0.0048 | 94% |
| Sn–Cl | 2.344 | 1 | 0.0018 | 0.0019 | 0.0022 | 0.0028 | 0.0038 | 0.0049 | 95% |
| Sn–Cl | 2.345 | 1 | 0.0018 | 0.0018 | 0.0022 | 0.0027 | 0.0037 | 0.0048 | 95% |
| Sn–Cl | 2.348 | 1 | 0.0018 | 0.0018 | 0.0022 | 0.0027 | 0.0037 | 0.0048 | 95% |
| Sn–Cl | 2.349 | 1 | 0.0018 | 0.0019 | 0.0022 | 0.0028 | 0.0038 | 0.0049 | 95% |
| Sn–Cl | 2.354 | 1 | 0.0018 | 0.0019 | 0.0022 | 0.0028 | 0.0038 | 0.0049 | 95% |
| Sn–Cl | 2.381 | 1 | 0.0019 | 0.0020 | 0.0024 | 0.0031 | 0.0043 | 0.0055 | 96% |
| Sn–Cl | 2.391 | 1 | 0.0020 | 0.0020 | 0.0025 | 0.0032 | 0.0044 | 0.0057 | 95% |
| Sn–Cl | 2.393 | 1 | 0.0020 | 0.0021 | 0.0025 | 0.0032 | 0.0045 | 0.0058 | 95% |
| Sn–Cl | 2.441 | 1 | 0.0022 | 0.0024 | 0.0032 | 0.0042 | 0.0059 | 0.0077 | 93% |
| Sn–Cl | 2.443 | 1 | 0.0022 | 0.0024 | 0.0032 | 0.0043 | 0.0060 | 0.0078 | 93% |
| Sn–Cl | 2.452 | 1 | 0.0023 | 0.0025 | 0.0033 | 0.0044 | 0.0062 | 0.0081 | 92% |
| Sn–Cl | 2.637 | 1 | 0.0034 | 0.0044 | 0.0069 | 0.0097 | 0.0142 | 0.0187 | 81% |
| Sn–Cl | 2.720 | 1 | 0.0042 | 0.0062 | 0.0105 | 0.0152 | 0.0224 | 0.0297 | 77% |
| Sn–Cl | 2.729 | 1 | 0.0042 | 0.0063 | 0.0106 | 0.0153 | 0.0226 | 0.0299 | 75% |
| Sn–Pd | 2.477 | 1 | 0.0013 | 0.0014 | 0.0019 | 0.0026 | 0.0037 | 0.0048 | 93% |
| Sn–Pd | 2.479 | 1 | 0.0013 | 0.0014 | 0.0019 | 0.0026 | 0.0038 | 0.0049 | 94% |
| Sn–Pd | 2.479 | 1 | 0.0013 | 0.0014 | 0.0020 | 0.0027 | 0.0038 | 0.0050 | 93% |
| Sn–Pd | 2.485 | 1 | 0.0013 | 0.0014 | 0.0020 | 0.0027 | 0.0038 | 0.0050 | 94% |
| Sn–Pd | 2.485 | 1 | 0.0013 | 0.0014 | 0.0020 | 0.0027 | 0.0039 | 0.0050 | 93% |
| Sn–Pd | 2.489 | 1 | 0.0013 | 0.0014 | 0.0020 | 0.0027 | 0.0039 | 0.0051 | 93% |

Where a shell is narrow, a measurement sees its thermal σ² and the static variance of its lengths added together. By kind, and split at any gap of over 0.2 Å, these are:

| Pair | Contacts in the primitive cell | Mean length (Å) | Static variance (Å²) | Thermal σ² at 20 K (Å²) | At 300 K | Range of lengths (Å) | Range of σ² at 300 K |
| --- | --- | --- | --- | --- | --- | --- | --- |
| Li–Cl | 15 | 2.506 | 0.0203 | 0.0135 | 0.0415 | 2.355 to 2.849 | 0.0157 to 0.1616 |
| Pd–Cl | 18 | 2.373 | 0.0088 | 0.0024 | 0.0046 | 2.300 to 2.544 | 0.0032 to 0.0080 |
| Sn–Cl | 21 | 2.411 | 0.0152 | 0.0022 | 0.0045 | 2.318 to 2.729 | 0.0024 to 0.0153 |
| Sn–Pd | 6 | 2.482 | 0.0000 | 0.0013 | 0.0027 | 2.477 to 2.489 | 0.0026 to 0.0027 |

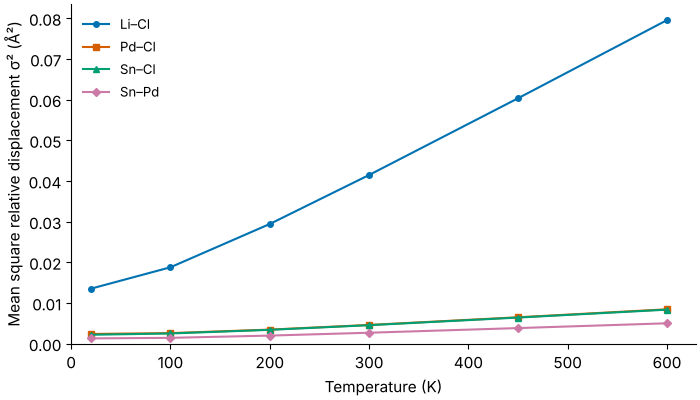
The mean σ² of each kind of near contact in S4. A stiff bond has a small value that rises slowly.

#### Pair distribution

Every pair within 13.5 Å adds a Gaussian of variance σ² at its distance. With ρᵢⱼ(r) the pairs of two elements per Å and per atom, each counted from both of its atoms, ρ the atoms per Å³ and w an element's weight, G(r) = Σ wᵢ·wⱼ·ρᵢⱼ(r)/(⟨w⟩²·r) − 4πr·ρ. Here ρ = 1/26.260. For X-rays w is taken as the atomic number, and for neutrons it is the natural element's scattering length in pymatgen's table. That length is negative for Li, whose pairs with the other elements give negative peaks. At 300 K, in 1/Å²:

| r (Å) | X-rays | neutrons |
| --- | --- | --- |
| 1.20 | −0.57 | −0.57 |
| 1.30 | −0.62 | −0.62 |
| 1.40 | −0.67 | −0.67 |
| 1.50 | −0.72 | −0.72 |
| 1.60 | −0.77 | −0.77 |
| 1.70 | −0.81 | −0.81 |
| 1.80 | −0.86 | −0.86 |
| 1.90 | −0.91 | −0.91 |
| 2.00 | −0.96 | −0.96 |
| 2.10 | −1.00 | −1.03 |
| 2.20 | −0.54 | −0.76 |
| 2.30 | 3.40 | 2.01 |
| 2.40 | 3.00 | 1.09 |
| 2.50 | 3.10 | 0.00 |
| 2.60 | −0.42 | −0.90 |
| 2.70 | −0.98 | −1.14 |
| 2.80 | −1.15 | −1.25 |
| 2.90 | −1.21 | −1.30 |
| 3.00 | −1.05 | −1.20 |
| 3.10 | −0.56 | −0.84 |
| 3.20 | 0.26 | −0.12 |
| 3.30 | 1.00 | 0.87 |
| 3.40 | 1.08 | 1.75 |
| 3.50 | 0.59 | 2.16 |
| 3.60 | 0.05 | 2.04 |
| 3.70 | −0.29 | 1.52 |
| 3.80 | −0.39 | 0.87 |
| 3.90 | −0.27 | 0.41 |
| 4.00 | −0.16 | 0.16 |
| 4.10 | −0.22 | −0.02 |
| 4.20 | −0.36 | −0.17 |
| 4.30 | −0.37 | −0.22 |
| 4.40 | −0.29 | −0.21 |
| 4.50 | −0.24 | −0.12 |
| 4.60 | −0.23 | 0.04 |
| 4.70 | −0.43 | −0.38 |
| 4.80 | −0.52 | −0.66 |
| 4.90 | −0.41 | −0.62 |
| 5.00 | −0.38 | −0.58 |
| 5.10 | −0.50 | −0.64 |
| 5.20 | −0.52 | −0.67 |
| 5.30 | −0.50 | −0.61 |
| 5.40 | −0.52 | −0.46 |
| 5.50 | −0.50 | −0.29 |
| 5.60 | −0.39 | −0.18 |
| 5.70 | −0.21 | −0.12 |
| 5.80 | 0.01 | −0.07 |
| 5.90 | 0.25 | 0.01 |
| 6.00 | 0.45 | 0.13 |
| 6.10 | 0.55 | 0.29 |
| 6.20 | 0.62 | 0.46 |
| 6.30 | 0.70 | 0.60 |
| 6.40 | 0.76 | 0.67 |
| 6.50 | 0.76 | 0.68 |
| 6.60 | 0.64 | 0.63 |
| 6.70 | 0.33 | 0.47 |
| 6.80 | −0.06 | 0.19 |
| 6.90 | −0.35 | −0.11 |
| 7.00 | −0.44 | −0.34 |
| 7.10 | −0.36 | −0.43 |
| 7.20 | −0.17 | −0.39 |
| 7.30 | 0.08 | −0.27 |
| 7.40 | 0.33 | −0.13 |
| 7.50 | 0.53 | 0.00 |
| 7.60 | 0.67 | 0.11 |
| 7.70 | 0.73 | 0.21 |
| 7.80 | 0.72 | 0.31 |
| 7.90 | 0.66 | 0.38 |
| 8.00 | 0.53 | 0.39 |

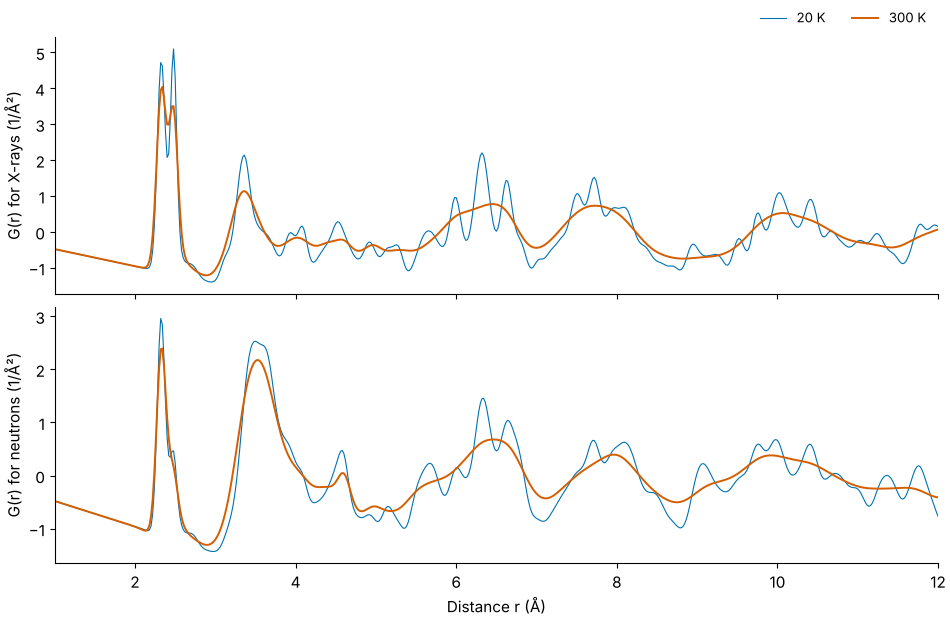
The reduced pair distribution function of S4 at 20 and 300 K, weighted for X-rays and for neutrons. The peaks' widths come from harmonic vibration alone, with no instrument's blur.

#### Kinetic energies and isotopes

An atom's kinetic energy K is half of its share of every mode's energy, and its mean force constant is its mass times its mean square angular frequency. K exceeds the classical 3kT/2 by an amount that, when hot, goes as the force constant over the mass, so among one element's sites the stiffest draws the heavy isotopes most. Modes too soft to count elsewhere are given their classical energy here. For a nominal isotope one unit heavier than the element's mean mass m, whether or not it has one, ln β = (K/kT − 3/2)/(m + 1), to first order in the mass. For the first site below at 300 K that is (44.462/25.852 − 1.5)/(6.94 + 1) = 27.69×10⁻³. Between two phases at equilibrium the difference of their 1000 ln β is the vibrational part of the fractionation, per thousand. In the heaviest elements the nucleus's size matters more.

| Element | Atoms | Nearest neighbour (Å) | K at 20 K (meV) | K at 300 K | K at 600 K | Force constant (N/m) | 1000 ln β at 300 K | At 600 K |
| --- | --- | --- | --- | --- | --- | --- | --- | --- |
| Li | 1 | 2.370 | 24.908 | 44.462 | 80.476 | 32 | 27.69 | 7.11 |
| Li | 1 | 2.371 | 25.031 | 44.659 | 80.585 | 34 | 28.65 | 7.38 |
| Li | 1 | 2.355 | 23.158 | 43.722 | 80.089 | 28 | 24.09 | 6.17 |
| Cl | 1 | 2.370 | 15.034 | 41.318 | 78.851 | 73 | 2.70 | 0.69 |
| Cl | 1 | 2.381 | 16.726 | 41.873 | 79.140 | 90 | 3.28 | 0.84 |
| Cl | 1 | 2.345 | 14.975 | 41.640 | 79.028 | 84 | 3.04 | 0.78 |
| Cl | 1 | 2.349 | 16.453 | 41.943 | 79.181 | 92 | 3.36 | 0.86 |
| Cl | 1 | 2.305 | 20.296 | 43.052 | 79.749 | 124 | 4.54 | 1.16 |
| Cl | 1 | 2.324 | 14.087 | 41.555 | 78.988 | 81 | 2.95 | 0.76 |
| Cl | 1 | 2.390 | 15.803 | 41.210 | 78.789 | 70 | 2.58 | 0.65 |
| Cl | 1 | 2.310 | 19.644 | 42.737 | 79.583 | 115 | 4.20 | 1.08 |
| Cl | 1 | 2.325 | 15.954 | 41.954 | 79.194 | 93 | 3.37 | 0.87 |
| Cl | 1 | 2.381 | 15.073 | 41.327 | 78.856 | 74 | 2.70 | 0.69 |
| Cl | 1 | 2.354 | 15.769 | 41.744 | 79.079 | 86 | 3.15 | 0.81 |
| Cl | 1 | 2.391 | 16.671 | 41.823 | 79.112 | 88 | 3.23 | 0.83 |
| Cl | 1 | 2.344 | 16.213 | 41.862 | 79.140 | 90 | 3.27 | 0.84 |
| Cl | 1 | 2.300 | 20.177 | 42.974 | 79.707 | 122 | 4.45 | 1.14 |
| Cl | 1 | 2.318 | 14.590 | 41.666 | 79.046 | 85 | 3.06 | 0.79 |
| Cl | 1 | 2.371 | 15.845 | 41.213 | 78.790 | 70 | 2.58 | 0.65 |
| Cl | 1 | 2.307 | 19.652 | 42.783 | 79.607 | 116 | 4.25 | 1.09 |
| Cl | 1 | 2.330 | 15.985 | 41.922 | 79.176 | 92 | 3.34 | 0.86 |
| Cl | 1 | 2.464 | 16.246 | 41.284 | 78.826 | 72 | 2.66 | 0.67 |
| Cl | 1 | 2.348 | 15.700 | 41.748 | 79.082 | 87 | 3.15 | 0.81 |
| Cl | 1 | 2.393 | 16.934 | 41.891 | 79.147 | 90 | 3.30 | 0.84 |
| Cl | 1 | 2.341 | 15.441 | 41.714 | 79.066 | 86 | 3.12 | 0.80 |
| Cl | 1 | 2.300 | 20.116 | 42.957 | 79.698 | 121 | 4.43 | 1.14 |
| Cl | 1 | 2.326 | 14.423 | 41.614 | 79.018 | 83 | 3.01 | 0.78 |
| Cl | 1 | 2.355 | 16.044 | 41.499 | 78.942 | 78 | 2.89 | 0.74 |
| Cl | 1 | 2.307 | 19.717 | 42.804 | 79.618 | 117 | 4.27 | 1.09 |
| Cl | 1 | 2.343 | 16.778 | 42.042 | 79.234 | 95 | 3.46 | 0.89 |
| Pd | 1 | 2.305 | 13.634 | 41.015 | 78.698 | 194 | 0.81 | 0.21 |
| Pd | 1 | 2.308 | 13.935 | 41.108 | 78.746 | 202 | 0.84 | 0.21 |
| Pd | 1 | 2.300 | 13.532 | 41.010 | 78.696 | 194 | 0.80 | 0.21 |
| Pd | 1 | 2.303 | 14.073 | 41.180 | 78.784 | 209 | 0.87 | 0.22 |
| Pd | 1 | 2.300 | 13.604 | 41.030 | 78.706 | 195 | 0.81 | 0.21 |
| Pd | 1 | 2.303 | 14.056 | 41.173 | 78.780 | 208 | 0.86 | 0.22 |
| Sn | 1 | 2.325 | 14.002 | 41.363 | 78.884 | 252 | 0.84 | 0.21 |
| Sn | 1 | 2.324 | 14.154 | 41.456 | 78.932 | 261 | 0.87 | 0.22 |
| Sn | 1 | 2.330 | 13.980 | 41.361 | 78.883 | 252 | 0.83 | 0.21 |
| Sn | 1 | 2.318 | 14.066 | 41.439 | 78.924 | 260 | 0.86 | 0.22 |
| Sn | 1 | 2.341 | 14.128 | 41.359 | 78.881 | 252 | 0.83 | 0.21 |
| Sn | 1 | 2.326 | 14.038 | 41.429 | 78.919 | 259 | 0.86 | 0.22 |

### Limits

As a test, six supercells were drawn from the harmonic phonons' own distribution of displacements, with zero-point motion. This is the rms force that the harmonic constants miss in them, as a share of the whole, at the first of 100, 300 and 600 K where it passes 40%. The test's supercell is smaller than the phonons', and has harmonic constants of its own. A large share need not shift an element's mean frequency much.

| T (K) | All atoms of S4 | Li | Cl | Pd | Sn |
| --- | --- | --- | --- | --- | --- |
| 100 | 20% | 45% | 22% | 15% | 17% |
| 600 | 91% | 99% | 92% | 32% | 42% |

The motion is harmonic, so the peaks are symmetric. These values have no error bar of their own. In S4 91% of the rms force at 600 K isn't harmonic, so its values at that temperature and above are rough. For Li in S4 45% of the rms force isn't harmonic at 100 K, so that element's motion is rough from there. No separate long-range electric term is added to the phonons, so the splitting of longitudinal from transverse optical modes is missing at Γ and rough near it.

## Optical properties of LiSn2Pd2Cl9 in polymorph S4

It is one ordered structure, in space group P1.

#### Set-up

The cell has 42 atoms, and these vectors in Å, which fix the axes x, y and z and all fractional coordinates: a₁ = (6.3571, 0.0154, -0.0411); a₂ = (1.9569, 6.3385, 0.0124); a₃ = (2.9107, 2.4263, 27.5548). The ground state is that of r²SCAN+rVV10 in VASP, at 600 eV on a 3×3×1 mesh, with 390 valence electrons.

```
       N       E                     dE             d eps       ncg     rms          rms(c)
DAV:   1    -0.486475127322E+03   -0.48648E+03   -0.13305E+01  4600   0.239E+01    0.818E+00
DAV:   2    -0.485473309282E+03    0.10018E+01   -0.52398E+00  4424   0.266E+01    0.460E+00
DAV:   3    -0.485471751936E+03    0.15573E-02   -0.94163E-01  4616   0.628E+00    0.287E+00
DAV:   4    -0.485459486226E+03    0.12266E-01   -0.14957E-01  4720   0.258E+00    0.198E+00
DAV:   5    -0.485459183063E+03    0.30316E-03   -0.68708E-02  4624   0.133E+00    0.406E-01
DAV:   6    -0.485460453086E+03   -0.12700E-02   -0.27697E-02  4568   0.824E-01    0.331E-01
DAV:   7    -0.485459915444E+03    0.53764E-03   -0.23468E-03  4360   0.276E-01    0.269E-01
DAV:   8    -0.485459323215E+03    0.59223E-03   -0.17699E-03  4384   0.173E-01    0.516E-02
DAV:   9    -0.485459313703E+03    0.95129E-05   -0.43191E-04  3984   0.117E-01    0.599E-02
DAV:  10    -0.485459302944E+03    0.10758E-04   -0.15297E-05  1840   0.463E-02
   1 F= -.48545930E+03 E0= -.48545930E+03  d E =-.188596E-36
```

Its density was then held while many empty bands were found on other meshes. ε₂ is the sum of the squared dipoles of all the vertical transitions at each energy, broadened by Gaussians of 0.1 eV, since tetrahedra need too much memory in so large a cell. This treats electrons and holes as independent, so it has no excitons, no local fields and no transitions that need a phonon. These are the optical run's main settings.

```
ENCUT = 600
NBANDS = 504
ISMEAR = 0
SIGMA = 0.1
METAGGA = R2SCAN
LUSE_VDW = True
BPARAM = 11.95
CPARAM = 0.0093
ICHARG = 11
LOPTICS = True
OMEGAMAX = 120
NEDOS = 12001
CSHIFT = 1e-06
```

#### Convergence

On the 4×4×1 mesh VASP's real part begins with the static tensor:

```
  frequency dependent      REAL DIELECTRIC FUNCTION (independent particle, no local field effects) density-density
     E(ev)        X           Y           Z
    0.000000    4.159654    4.514041    4.859979
```

On the 5×5×1 mesh VASP's real part begins with the static tensor:

```
  frequency dependent      REAL DIELECTRIC FUNCTION (independent particle, no local field effects) density-density
     E(ev)        X           Y           Z
    0.000000    4.159696    4.514528    4.859975
```

| Mesh | Distinct points | Bands | Complete to (eV) | Least direct gap (eV) | ε₁(0) along x | Along y | Along z | Mean |
| --- | --- | --- | --- | --- | --- | --- | --- | --- |
| 4×4×1 | 10 | 512 | 23.92 | 1.374 | 4.159 | 4.513 | 4.859 | 4.510 |
| 5×5×1 | 13 | 512 | 23.92 | 1.374 | 4.159 | 4.514 | 4.859 | 4.510 |

A run is complete up to its top band's lowest level, measured from the valence top. VASP rounds the number of bands up to suit its processors, so two meshes can have unlike numbers. The finer mesh is the one used from here on. As a check, the static limit was also summed directly from the dipoles at the mesh's points, as ε = 1 + (8π e²/V) Σ w r²/ΔE, where r² is the squared dipole as a mean over x, y and z, with e² = 14.400 eV Å, V = 1109.85 Å³ and w each point's weight with its spins. That gives 4.510, against 4.511 from VASP. Up to 21 eV, where both runs are complete, this sum is 4.450 on the coarser mesh and 4.450 on the finer. The table shows how this sum and the oscillator strengths build up with the transitions' energy.

| Up to (eV) | ε₁(0) so far | Electrons' worth of strength |
| --- | --- | --- |
| 2 | 1.122 | 0.32 |
| 3 | 1.637 | 2.92 |
| 4 | 2.093 | 7.22 |
| 5 | 2.293 | 10.45 |
| 6 | 2.583 | 17.60 |
| 7 | 2.820 | 25.66 |
| 8 | 3.076 | 37.29 |
| 9 | 3.347 | 53.01 |
| 10 | 3.530 | 66.19 |
| 12 | 3.890 | 101.36 |
| 14 | 4.150 | 136.32 |
| 16 | 4.291 | 161.57 |
| 18 | 4.380 | 182.09 |
| 20 | 4.433 | 197.30 |
| 22 | 4.463 | 207.91 |
| 24 | 4.481 | 215.57 |
| 26 | 4.490 | 219.93 |
| 28 | 4.496 | 223.58 |
| 30 | 4.497 | 224.47 |
| all | 4.510 | 244.48 |

A complete set of bands would give about the cell's 390 electrons, so 146 are missing, all in transitions above 23.92 eV. One electron's strength at the energy ΔE adds (4π e² ħ²/mV)/ΔE² = 1.24 eV²/ΔE² to the static permittivity. So the permittivity here is too low, by at most 146 × 1.24/23.92² = 0.32, and by less as far as those transitions lie higher.

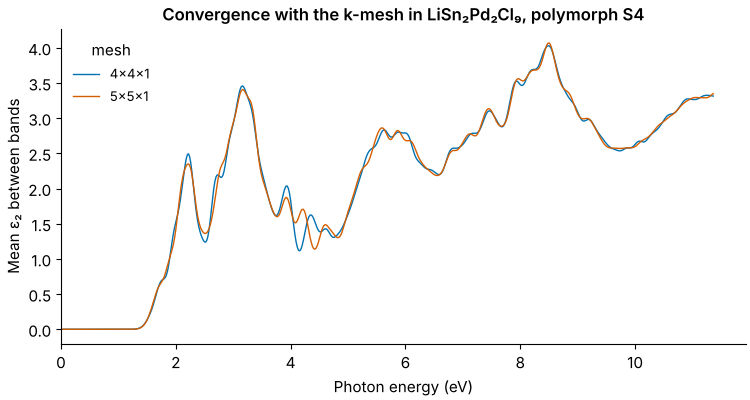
The mean ε₂ of transitions between bands on each k-mesh, as calculated, with no shift and no further smoothing.

#### The gap

The band edges were sought on the finer mesh and in a further run at the held density, at Γ and at the band edges' own points. These are VASP's levels in eV round the gap, where the edges and the least direct gap lie.

```
 k-point     2 :       0.5000    0.0000    0.0000
  band No.  band energies     occupation
    194       1.2878      2.00000
    195       1.3395      2.00000
    196       2.8830      0.00000
    197       2.9445      0.00000
 k-point     3 :       0.5000    0.5000    0.0000
  band No.  band energies     occupation
    194       0.8216      2.00000
    195       0.8989      2.00000
    196       2.6449      0.00000
    197       2.7167      0.00000
 k-point     1 :       0.0000    0.0000    0.0000
  band No.  band energies     occupation
    194       1.2778      2.00000
    195       1.3175      2.00000
    196       2.6919      0.00000
    197       2.7662      0.00000
```

So r²SCAN+rVV10 has the valence top at (0.5, 0, 0) and the conduction bottom at (0.5, 0.5, 0), and its gap is 2.6449 − 1.3395 = 1.305 eV. The least direct gap is 1.374 eV, at Γ.

A semilocal functional tends to make gaps too narrow, so the levels were calculated again in the hybrid HSE06. A gap needs fewer k-points than a spectrum does. It was run at 500 eV on a 3×3×1 mesh, with the band edges' own points added at no weight where the mesh lacks them. r²SCAN was run first with the same settings and no rVV10, to give the starting orbitals and a gap to compare with.

```
 k-point     6 :       0.5000    0.0000    0.0000
  band No.  band energies     occupation
    194       1.2974      2.00000
    195       1.3519      2.00000
    196       2.8949      0.00000
    197       2.9566      0.00000
 k-point     7 :       0.5000    0.5000    0.0000
  band No.  band energies     occupation
    194       0.8340      2.00000
    195       0.9126      2.00000
    196       2.6583      0.00000
    197       2.7297      0.00000
 k-point     1 :       0.0000    0.0000    0.0000
  band No.  band energies     occupation
    194       1.2877      2.00000
    195       1.3298      2.00000
    196       2.7074      0.00000
    197       2.7817      0.00000
```

Its gap is 2.6583 − 1.3519 = 1.306 eV, and its least direct gap among these few points 1.378 eV. The hybrid then took these settings and cycles.

```
ENCUT = 500
NBANDS = 208
GGA = PE
LHFCALC = True
HFSCREEN = 0.20787
PRECFOCK = Fast
```

```
       N       E                     dE             d eps       ncg     rms          rms(c)
DAV:   1    -0.169580122727E+03   -0.16958E+03   -0.71250E+00  5072   0.135E+01    0.422E+00
DAV:   2    -0.169708248240E+03   -0.12813E+00   -0.82819E-01  5824   0.536E+00    0.348E+00
DAV:   3    -0.169721752829E+03   -0.13505E-01   -0.87228E-02  5376   0.196E+00    0.302E+00
DAV:   4    -0.169723142669E+03   -0.13898E-02   -0.16874E-02  3808   0.899E-01    0.227E+00
DAV:   5    -0.169722966693E+03    0.17598E-03   -0.36274E-03  2128   0.587E-01    0.173E+00
DAV:   6    -0.169722727801E+03    0.23889E-03   -0.15737E-03  1792   0.491E-01    0.130E+00
DAV:   7    -0.169722630083E+03    0.97718E-04   -0.13291E-03  1792   0.560E-01
   1 F= -.16972263E+03 E0= -.16972263E+03  d E =-.130237E-29
```

These are its levels at every point that was run.

```
 k-point     1 :       0.0000    0.0000    0.0000
  band No.  band energies     occupation
    194       0.5729      2.00000
    195       0.6345      2.00000
    196       3.0287      0.00000
    197       3.1028      0.00000
 k-point     2 :       0.3333    0.0000    0.0000
  band No.  band energies     occupation
    194       0.5693      2.00000
    195       0.6444      2.00000
    196       3.1719      0.00000
    197       3.2533      0.00000
 k-point     3 :       0.0000    0.3333    0.0000
  band No.  band energies     occupation
    194       0.3227      2.00000
    195       0.4153      2.00000
    196       3.1369      0.00000
    197       3.2148      0.00000
 k-point     4 :       0.3333    0.3333    0.0000
  band No.  band energies     occupation
    194       0.2885      2.00000
    195       0.3713      2.00000
    196       3.0191      0.00000
    197       3.0934      0.00000
 k-point     5 :      -0.3333    0.3333    0.0000
  band No.  band energies     occupation
    194       0.2900      2.00000
    195       0.3488      2.00000
    196       3.1585      0.00000
    197       3.2213      0.00000
 k-point     6 :       0.5000    0.0000    0.0000
  band No.  band energies     occupation
    194       0.5715      2.00000
    195       0.6522      2.00000
    196       3.2288      0.00000
    197       3.2843      0.00000
 k-point     7 :       0.5000    0.5000    0.0000
  band No.  band energies     occupation
    194       0.2196      2.00000
    195       0.2501      2.00000
    196       3.0117      0.00000
    197       3.0820      0.00000
```

The valence top lies at (0.5, 0, 0) and the conduction bottom at (0.5, 0.5, 0), so the gap is 3.0117 − 0.6522 = 2.359 eV. Among these points the least direct gap is 2.394 eV, at Γ. At the same settings the hybrid thus changes the gap by +1.053 eV. Those settings, with no rVV10, a lower cutoff and fewer points, take the gap from r²SCAN+rVV10's 1.305 to 1.306 eV, which no error bar here covers. Against the gap of the spectrum's own bands, HSE06's lies 2.3595 − 1.3054 = 1.0541 eV higher. Moving all their empty levels up by that puts their least direct gap at 1.374 + 1.054 = 2.43 eV.

For an error bar both were run again on a 2×2×1 mesh. First r²SCAN, then HSE06:

```
 k-point     2 :       0.5000    0.0000    0.0000
  band No.  band energies     occupation
    194       1.2994      2.00000
    195       1.3512      2.00000
    196       2.8942      0.00000
    197       2.9572      0.00000
 k-point     4 :       0.5000    0.5000    0.0000
  band No.  band energies     occupation
    194       0.8365      2.00000
    195       0.9104      2.00000
    196       2.6574      0.00000
    197       2.7301      0.00000
```

```
 k-point     2 :       0.5000    0.0000    0.0000
  band No.  band energies     occupation
    194       0.5682      2.00000
    195       0.6481      2.00000
    196       3.2282      0.00000
    197       3.2845      0.00000
 k-point     4 :       0.5000    0.5000    0.0000
  band No.  band energies     occupation
    194       0.2194      2.00000
    195       0.2503      2.00000
    196       3.0122      0.00000
    197       3.0834      0.00000
```

Here the gaps are 2.6574 − 1.3512 = 1.306 eV and 3.0122 − 0.6481 = 2.364 eV, so the hybrid's change is +1.058 eV. HSE06's gaps on the two meshes differ by |2.3595 − 2.3641| = 0.0046 eV.

Heavy atoms' orbitals make up part of the band edges, so r²SCAN was also run with spinors and spin–orbit coupling, self-consistently on a 2×2×1 mesh with the band edges' own points added. Without the coupling it gave edges that are already printed above. These are the edges with it, where each level holds one electron.

```
 k-point     2 :       0.5000    0.0000    0.0000
  band No.  band energies     occupation
    387       1.3146      1.00000
    388       1.3146      1.00000
    389       1.3713      1.00000
    390       1.3713      1.00000
    391       2.8987      0.00000
    392       2.8987      0.00000
    393       2.9563      0.00000
    394       2.9563      0.00000
 k-point     4 :       0.5000    0.5000    0.0000
  band No.  band energies     occupation
    387       0.8726      1.00000
    388       0.8726      1.00000
    389       0.9560      1.00000
    390       0.9561      1.00000
    391       2.6651      0.00000
    392       2.6651      0.00000
    393       2.7310      0.00000
    394       2.7310      0.00000
```

The gap goes from 2.6574 − 1.3512 = 1.306 eV to 2.6651 − 1.3713 = 1.294 eV, a change of -0.012 eV. Added to HSE06's gap, that gives 2.35 eV. The spectrum below leaves the coupling out.

#### Which transitions are allowed

A transition's oscillator strength along an axis is f = ΔE |r|² / (ħ²/2m), with r the dipole between its two states, read from VASP's file WAVEDER. It is added up over degenerate levels, for one spin. ħ²/2m is 3.810 eV Å². Here and below, physical constants are CODATA's. V1 is the highest filled band and C1 the lowest empty one. Here a transition counts as allowed if f reaches 0.05 along some axis, as forbidden if it stays under 0.001, and as weak in between. These are the lowest at the points of the further run, among those from at most the 11 highest filled bands to at most the 7 lowest empty ones, with r²SCAN+rVV10's own energies.

At Γ:

| ΔE (eV) | From | To | r² along x, y, z (Å²) | f along x | f along y | f along z | Kind |
| --- | --- | --- | --- | --- | --- | --- | --- |
| 1.374 | V1 (Pd d 81% and Cl p 12%) | C1 (Pd d 54%, Cl p 28% and Sn s 13%) | 0.0017, 0.0061, 0.0020 | 0.0006 | 0.0022 | 0.0007 | weak |
| 1.414 | V2 (Pd d 82% and Cl p 11%) | C1 (Pd d 54%, Cl p 28% and Sn s 13%) | 0.0036, 0.0003, 0.0407 | 0.0013 | 0.0001 | 0.0151 | weak |
| 1.449 | V1 (Pd d 81% and Cl p 12%) | C2 (Pd d 54%, Cl p 28% and Sn s 13%) | 0.0015, 0.0141, 0.0200 | 0.0006 | 0.0054 | 0.0076 | weak |
| 1.470 | V3 (Pd d 82% and Cl p 11%) | C1 (Pd d 54%, Cl p 28% and Sn s 13%) | 0.0034, 0.0126, 0.0351 | 0.0013 | 0.0049 | 0.0135 | weak |
| 1.488 | V2 (Pd d 82% and Cl p 11%) | C2 (Pd d 54%, Cl p 28% and Sn s 13%) | 0.0020, 0.0067, 0.0205 | 0.0008 | 0.0026 | 0.0080 | weak |
| 1.541 | V1 (Pd d 81% and Cl p 12%) | C3 (Pd d 56%, Cl p 26% and Sn s 12%) | 0.0329, 0.0945, 0.1306 | 0.0133 | 0.0382 | 0.0528 | allowed |
| 1.545 | V3 (Pd d 82% and Cl p 11%) | C2 (Pd d 54%, Cl p 28% and Sn s 13%) | 0.0027, 0.0007, 0.0828 | 0.0011 | 0.0003 | 0.0336 | weak |
| 1.580 | V2 (Pd d 82% and Cl p 11%) | C3 (Pd d 56%, Cl p 26% and Sn s 12%) | 0.0102, 0.0144, 0.0526 | 0.0042 | 0.0060 | 0.0218 | weak |
| 1.637 | V3 (Pd d 82% and Cl p 11%) | C3 (Pd d 56%, Cl p 26% and Sn s 12%) | 0.0015, 0.0051, 0.0014 | 0.0006 | 0.0022 | 0.0006 | weak |
| 1.656 | V1 (Pd d 81% and Cl p 12%) | C4 (Pd d 50%, Cl p 30% and Sn s 15%) | 0.0004, 0.0002, 0.0011 | 0.0002 | 0.0001 | 0.0005 | forbidden |
| 1.696 | V2 (Pd d 82% and Cl p 11%) | C4 (Pd d 50%, Cl p 30% and Sn s 15%) | 0.0006, 0.0034, 0.0068 | 0.0003 | 0.0015 | 0.0030 | weak |
| 1.719 | V1 (Pd d 81% and Cl p 12%) | C5 (Pd d 50%, Cl p 30% and Sn s 15%) | 0.0032, 0.0212, 0.0004 | 0.0015 | 0.0096 | 0.0002 | weak |

At (0.5, 0, 0):

| ΔE (eV) | From | To | r² along x, y, z (Å²) | f along x | f along y | f along z | Kind |
| --- | --- | --- | --- | --- | --- | --- | --- |
| 1.544 | V1 (Pd d 81% and Cl p 11%) | C1 (Pd d 51%, Cl p 31% and Sn s 14%) | 0.0008, 0.0129, 0.0003 | 0.0003 | 0.0052 | 0.0001 | weak |
| 1.595 | V2 (Pd d 83% and Cl p 10%) | C1 (Pd d 51%, Cl p 31% and Sn s 14%) | 0.0132, 0.0038, 0.0038 | 0.0055 | 0.0016 | 0.0016 | weak |
| 1.605 | V1 (Pd d 81% and Cl p 11%) | C2 (Pd d 50%, Cl p 31% and Sn s 15%) | 0.0031, 0.0032, 0.0014 | 0.0013 | 0.0013 | 0.0006 | weak |
| 1.627 | V1 (Pd d 81% and Cl p 11%) | C3 (Pd d 51%, Cl p 29% and Sn s 16%) | 0.0022, 0.0012, 0.0081 | 0.0009 | 0.0005 | 0.0034 | weak |
| 1.653 | V3 (Pd d 83% and Cl p 10%) | C1 (Pd d 51%, Cl p 31% and Sn s 14%) | 0.1143, 0.0494, 0.0177 | 0.0496 | 0.0214 | 0.0077 | weak |
| 1.657 | V2 (Pd d 83% and Cl p 10%) | C2 (Pd d 50%, Cl p 31% and Sn s 15%) | 0.0779, 0.0417, 0.0120 | 0.0339 | 0.0181 | 0.0052 | weak |
| 1.672 | V1 (Pd d 81% and Cl p 11%) | C4 (Pd d 50%, Cl p 28% and Sn s 17%) | 0.0005, 0.0011, 0.0018 | 0.0002 | 0.0005 | 0.0008 | forbidden |
| 1.678 | V2 (Pd d 83% and Cl p 10%) | C3 (Pd d 51%, Cl p 29% and Sn s 16%) | 0.0275, 0.0233, 0.0008 | 0.0121 | 0.0103 | 0.0004 | weak |
| 1.704 | V1 (Pd d 81% and Cl p 11%) | C5 (Pd d 45%, Cl p 32% and Sn s 19%) | 0.0855, 0.1031, 0.0076 | 0.0382 | 0.0461 | 0.0034 | weak |
| 1.715 | V3 (Pd d 83% and Cl p 10%) | C2 (Pd d 50%, Cl p 31% and Sn s 15%) | 0.0023, 0.0014, 0.0112 | 0.0010 | 0.0006 | 0.0050 | weak |
| 1.724 | V2 (Pd d 83% and Cl p 10%) | C4 (Pd d 50%, Cl p 28% and Sn s 17%) | 0.0299, 0.0002, 0.1628 | 0.0135 | 0.0001 | 0.0736 | allowed |
| 1.736 | V3 (Pd d 83% and Cl p 10%) | C3 (Pd d 51%, Cl p 29% and Sn s 16%) | 0.0229, 0.0005, 0.1451 | 0.0104 | 0.0002 | 0.0662 | allowed |

At (0.5, 0.5, 0):

| ΔE (eV) | From | To | r² along x, y, z (Å²) | f along x | f along y | f along z | Kind |
| --- | --- | --- | --- | --- | --- | --- | --- |
| 1.746 | V1 (Pd d 78% and Cl p 18%) | C1 (Pd d 53%, Cl p 27% and Sn s 15%) | 0.0049, 0.0021, 0.0439 | 0.0023 | 0.0009 | 0.0201 | weak |
| 1.818 | V1 (Pd d 78% and Cl p 18%) | C2 (Pd d 53%, Cl p 27% and Sn s 15%) | 0.0002, 0.0000, 0.0015 | 0.0001 | 0.0000 | 0.0007 | forbidden |
| 1.823 | V2 (Pd d 70% and Cl p 22%) | C1 (Pd d 53%, Cl p 27% and Sn s 15%) | 0.0065, 0.0052, 0.0093 | 0.0031 | 0.0025 | 0.0045 | weak |
| 1.844 | V3 (Pd d 67% and Cl p 24%) | C1 (Pd d 53%, Cl p 27% and Sn s 15%) | 0.0002, 0.0019, 0.0494 | 0.0001 | 0.0009 | 0.0239 | weak |
| 1.886 | V4 (Pd d 70% and Cl p 22%) | C1 (Pd d 53%, Cl p 27% and Sn s 15%) | 0.0811, 0.0948, 0.0080 | 0.0401 | 0.0469 | 0.0040 | weak |
| 1.895 | V2 (Pd d 70% and Cl p 22%) | C2 (Pd d 53%, Cl p 27% and Sn s 15%) | 0.0948, 0.0861, 0.0100 | 0.0472 | 0.0428 | 0.0050 | weak |
| 1.916 | V3 (Pd d 67% and Cl p 24%) | C2 (Pd d 53%, Cl p 27% and Sn s 15%) | 0.0009, 0.0033, 0.0003 | 0.0004 | 0.0017 | 0.0001 | weak |
| 1.958 | V4 (Pd d 70% and Cl p 22%) | C2 (Pd d 53%, Cl p 27% and Sn s 15%) | 0.0011, 0.0037, 0.0337 | 0.0006 | 0.0019 | 0.0173 | weak |
| 1.978 | V5 (Pd d 79% and Cl p 17%) | C1 (Pd d 53%, Cl p 27% and Sn s 15%) | 0.0015, 0.0004, 0.0022 | 0.0008 | 0.0002 | 0.0011 | weak |
| 1.987 | V1 (Pd d 78% and Cl p 18%) | C3 (Pd d 52%, Cl p 27% and Sn s 16%) | 0.0094, 0.0242, 0.0482 | 0.0049 | 0.0126 | 0.0252 | weak |
| 1.995 | V6 (Pd d 71% and Cl p 26%) | C1 (Pd d 53%, Cl p 27% and Sn s 15%) | 0.0032, 0.0001, 0.0018 | 0.0016 | 0.0001 | 0.0009 | weak |
| 2.041 | V7 (Pd d 79% and Cl p 17%) | C1 (Pd d 53%, Cl p 27% and Sn s 15%) | 0.0135, 0.0033, 0.0261 | 0.0072 | 0.0018 | 0.0140 | weak |

The lowest transition, at Γ, goes from Pd d 81% and Cl p 12% to Pd d 54%, Cl p 28% and Sn s 13%. It is weak, with f = 0.002 along y. The lowest allowed one at the points listed lies 0.167 eV higher, at Γ.

#### The spectrum

These are rows of VASP's imaginary part, every 0.1 eV and then every 0.5, on the 5×5×1 mesh, from just under the gap, before any shift.

```
  frequency dependent IMAGINARY DIELECTRIC FUNCTION (independent particle, no local field effects) density-density
     E(ev)      X         Y         Z
    1.100000    0.000000    0.000001    0.000001
    1.200000    0.000036    0.000108    0.000146
    1.300000    0.000980    0.002890    0.005036
    1.400000    0.010381    0.027570    0.045968
    1.500000    0.070467    0.141850    0.182589
    1.600000    0.261201    0.392412    0.425327
    1.700000    0.436207    0.571613    0.801516
    1.800000    0.545770    0.549823    1.150617
    1.900000    0.714315    0.788313    1.587036
    2.000000    0.726031    1.416593    2.077874
    2.100000    0.980643    1.820651    3.417771
    2.200000    1.186738    2.273617    3.666643
    2.300000    1.076212    2.297340    2.893881
    2.400000    0.925301    1.719177    1.932215
    2.500000    0.938814    1.857397    1.275814
    2.600000    1.035044    2.129255    1.263981
    2.700000    1.296437    2.085048    2.423500
    2.800000    1.592337    1.990069    3.411262
    2.900000    1.639508    2.305460    3.838804
    3.000000    1.727303    2.271277    4.791878
    3.100000    2.274223    1.645547    5.934112
    3.200000    2.663273    1.351894    6.158421
    3.300000    2.546860    1.254652    5.946689
    3.400000    2.155878    1.166651    4.874012
    3.500000    1.824178    1.162720    3.506228
    3.600000    1.464121    1.200236    3.048725
    3.700000    1.169372    1.212516    2.616491
    3.800000    1.102223    1.729556    2.022314
    3.900000    1.150101    2.730779    1.630976
    4.000000    1.073880    2.580944    1.490289
    4.100000    0.982391    2.178923    1.380253
    4.200000    1.030565    2.787730    1.332946
    4.300000    1.058918    2.269181    1.122168
    4.400000    1.210230    1.296617    0.938507
    4.500000    1.636255    1.107537    1.107669
    4.600000    1.861435    1.245994    1.364767
    4.700000    1.635821    1.250593    1.327961
    4.800000    1.302027    1.436558    1.173590
    4.900000    1.202693    1.761492    1.197649
    5.000000    1.549207    1.924143    1.534552
    5.100000    1.987986    2.122882    1.670521
    5.200000    2.258933    2.585939    1.749214
    5.300000    2.396990    2.645078    1.920517
    5.400000    2.689707    2.610757    2.111283
    5.500000    2.943221    2.851488    2.444369
    5.600000    2.905322    3.055310    2.627623
    5.700000    2.690163    3.015213    2.503862
    5.800000    2.701804    3.198303    2.377627
    5.900000    2.825252    3.452957    2.131934
    6.000000    2.779297    3.355620    1.891019
    6.100000    2.801808    3.366950    1.836319
    6.200000    2.282511    3.436069    1.768570
    6.300000    2.122027    3.290416    1.621004
    6.400000    2.339805    2.944465    1.526622
    6.500000    2.454845    2.711335    1.462258
    6.600000    2.449852    2.561539    1.596137
    6.700000    2.324593    2.880312    1.865971
    6.800000    2.324271    3.235795    2.015025
    6.900000    2.527254    3.127310    1.984021
    7.000000    2.738863    3.185969    2.044175
    7.100000    2.762286    3.400569    2.165720
    7.200000    2.715169    3.302558    2.223633
    7.300000    2.861955    3.344164    2.363511
    7.400000    3.097724    3.558316    2.618856
    7.500000    3.121145    3.434593    2.746426
    7.600000    2.893611    3.199401    2.684864
    7.700000    2.925117    3.026150    2.724862
    7.800000    3.196272    3.186561    2.916840
    7.900000    3.533357    3.850211    3.069035
    8.000000    3.483115    4.090616    3.085290
    8.100000    3.433849    4.117250    3.163478
    8.200000    3.573978    4.222182    3.240825
    8.300000    3.688057    3.988581    3.399507
    8.400000    3.930875    4.048675    3.625674
    8.500000    4.136728    4.122843    3.906185
    8.600000    3.940316    3.777441    3.715628
    8.700000    3.718778    3.420785    3.360651
    8.800000    3.581688    3.299895    3.300114
    8.900000    3.381733    3.055639    3.398716
    9.000000    3.104908    2.753408    3.306096
    9.100000    3.067131    2.635987    3.251348
    9.200000    3.167994    2.599307    3.193787
    9.300000    3.067365    2.507001    3.027572
    9.400000    2.876297    2.470885    2.787823
    9.500000    2.737556    2.418365    2.642579
    9.600000    2.674972    2.449824    2.604986
    9.700000    2.648502    2.570102    2.490907
    9.800000    2.583772    2.727599    2.388486
    9.900000    2.553934    2.799007    2.370116
   10.000000    2.617545    2.798840    2.402124
   10.100000    2.681018    2.846158    2.480187
   10.200000    2.689944    2.946512    2.491377
   10.300000    2.767467    3.064511    2.539669
   10.400000    2.903763    3.208978    2.581640
   10.500000    3.048212    3.265883    2.558414
   10.600000    3.193650    3.340562    2.531331
   10.700000    3.289066    3.384907    2.584063
   10.800000    3.366815    3.483411    2.674029
   10.900000    3.442396    3.493626    2.783099
   11.000000    3.531792    3.446813    2.886042
   11.100000    3.515953    3.415446    2.958277
   11.200000    3.391288    3.445890    3.021599
   11.300000    3.494003    3.405891    3.027951
   11.500000    3.523934    3.246889    3.150417
   12.000000    3.303002    3.006369    3.161301
   12.500000    3.114783    2.766472    3.044473
   13.000000    2.758419    2.621959    2.768037
   13.500000    2.310365    2.104955    2.528803
   14.000000    2.096885    1.855900    2.109317
   14.500000    1.858744    1.711346    1.944948
   15.000000    1.624212    1.578907    1.720530
   15.500000    1.459851    1.403127    1.578072
   16.000000    1.342723    1.344062    1.385402
   16.500000    1.282200    1.272861    1.307198
   17.000000    1.112819    1.206373    1.245017
   17.500000    1.083817    1.076137    1.108582
   18.000000    0.928423    0.966733    1.008917
   18.500000    0.867545    0.860501    0.908735
   19.000000    0.758914    0.736753    0.819405
   19.500000    0.698717    0.660425    0.741057
   20.000000    0.620551    0.558132    0.631187
   20.500000    0.535306    0.517939    0.564163
   21.000000    0.484882    0.485996    0.501119
   21.500000    0.437207    0.432856    0.454961
   22.000000    0.387338    0.399692    0.431960
   22.500000    0.347545    0.351527    0.373997
   23.000000    0.305028    0.311817    0.333622
   23.500000    0.288246    0.284732    0.315922
```

Every transition under 30 eV was moved up by the 1.054 eV that brings the gap to HSE06's, with its dipole kept, and ε₁ was found again. That takes the mean static permittivity from 4.51 to 3.93, with principal values from 3.54 to 4.27.

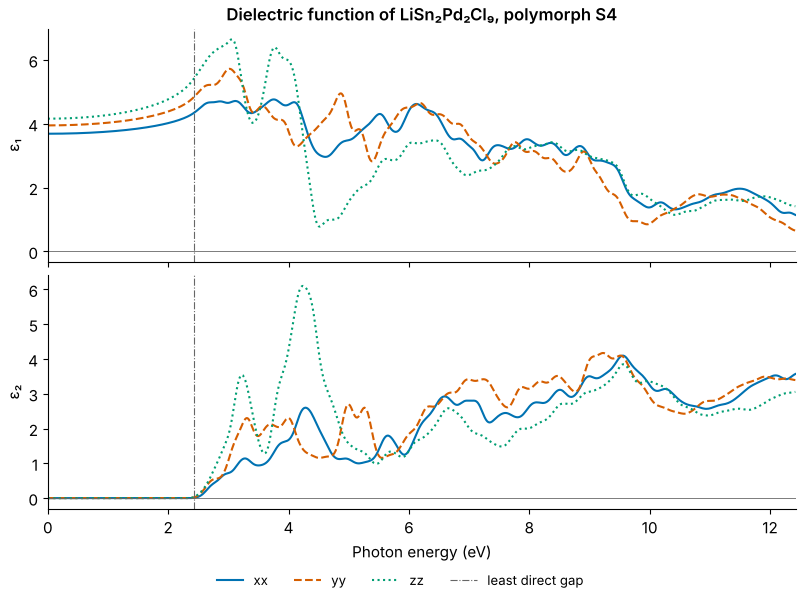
The real (top) and imaginary (bottom) diagonal parts of the dielectric tensor from independent transitions in r²SCAN+rVV10, moved up by 1.05 eV to HSE06's gap, smoothed by 0.05 eV.

The table gives the tensor that results, in the axes above, each value as a mean over 0.02 eV. The complex index is n + ik = √ε, the absorption coefficient is α = 4πk/λ, and the reflectance face on is |(√ε − 1)/(√ε + 1)|². In the table n, k and α are those of the mean of the tensor's diagonal, and R is the mean over its three principal polarisations.

| Energy (eV) | ε₁ xx | ε₁ yy | ε₁ zz | ε₁ xy | ε₁ xz | ε₁ yz | ε₂ xx | ε₂ yy | ε₂ zz | ε₂ xy | ε₂ xz | ε₂ yz | n | k | α (1/µm) | R (%) |
| --- | --- | --- | --- | --- | --- | --- | --- | --- | --- | --- | --- | --- | --- | --- | --- | --- |
| 0.0 | 3.69 | 3.95 | 4.16 | 0.11 | -0.25 | 0.04 | 0.00 | 0.00 | 0.00 | 0.00 | 0.00 | 0.00 | 1.983 | 0.000 | 0.00 | 10.8 |
| 0.5 | 3.71 | 3.97 | 4.19 | 0.12 | -0.26 | 0.04 | 0.00 | 0.00 | 0.00 | 0.00 | 0.00 | 0.00 | 1.989 | 0.000 | 0.00 | 10.9 |
| 1.0 | 3.76 | 4.04 | 4.28 | 0.12 | -0.28 | 0.04 | 0.00 | 0.00 | 0.00 | 0.00 | 0.00 | 0.00 | 2.006 | 0.000 | 0.00 | 11.2 |
| 1.5 | 3.85 | 4.16 | 4.45 | 0.14 | -0.31 | 0.05 | 0.00 | 0.00 | 0.00 | 0.00 | 0.00 | 0.00 | 2.038 | 0.000 | 0.00 | 11.6 |
| 1.6 | 3.88 | 4.19 | 4.49 | 0.14 | -0.32 | 0.05 | 0.00 | 0.00 | 0.00 | 0.00 | 0.00 | 0.00 | 2.047 | 0.000 | 0.00 | 11.8 |
| 1.7 | 3.91 | 4.23 | 4.55 | 0.15 | -0.33 | 0.06 | 0.00 | 0.00 | 0.00 | 0.00 | 0.00 | 0.00 | 2.057 | 0.000 | 0.00 | 11.9 |
| 1.8 | 3.94 | 4.28 | 4.61 | 0.16 | -0.35 | 0.06 | 0.00 | 0.00 | 0.00 | 0.00 | 0.00 | 0.00 | 2.068 | 0.000 | 0.00 | 12.1 |
| 1.9 | 3.98 | 4.33 | 4.68 | 0.16 | -0.36 | 0.06 | 0.00 | 0.00 | 0.00 | 0.00 | 0.00 | 0.00 | 2.081 | 0.000 | 0.00 | 12.3 |
| 2.0 | 4.02 | 4.39 | 4.77 | 0.17 | -0.38 | 0.07 | 0.00 | 0.00 | 0.00 | 0.00 | 0.00 | 0.00 | 2.096 | 0.000 | 0.00 | 12.5 |
| 2.1 | 4.07 | 4.45 | 4.87 | 0.18 | -0.40 | 0.07 | 0.00 | 0.00 | 0.00 | 0.00 | 0.00 | 0.00 | 2.113 | 0.000 | 0.00 | 12.7 |
| 2.2 | 4.13 | 4.54 | 4.98 | 0.20 | -0.43 | 0.08 | 0.00 | 0.00 | 0.00 | 0.00 | 0.00 | 0.00 | 2.133 | 0.000 | 0.00 | 13.0 |
| 2.3 | 4.21 | 4.64 | 5.13 | 0.21 | -0.47 | 0.09 | 0.00 | 0.00 | 0.00 | 0.00 | 0.00 | 0.00 | 2.159 | 0.000 | 0.00 | 13.4 |
| 2.4 | 4.30 | 4.78 | 5.34 | 0.24 | -0.52 | 0.10 | 0.00 | 0.00 | 0.00 | 0.00 | 0.00 | 0.00 | 2.193 | 0.000 | 0.00 | 13.9 |
| 2.5 | 4.44 | 4.98 | 5.61 | 0.29 | -0.58 | 0.12 | 0.03 | 0.06 | 0.10 | 0.02 | -0.02 | 0.00 | 2.239 | 0.014 | 0.35 | 14.5 |
| 2.6 | 4.62 | 5.19 | 5.90 | 0.32 | -0.67 | 0.13 | 0.14 | 0.25 | 0.28 | 0.08 | -0.07 | 0.04 | 2.289 | 0.049 | 1.30 | 15.3 |
| 2.7 | 4.68 | 5.23 | 6.17 | 0.31 | -0.71 | 0.12 | 0.37 | 0.51 | 0.59 | 0.15 | -0.17 | 0.04 | 2.318 | 0.105 | 2.87 | 15.7 |
| 2.8 | 4.68 | 5.21 | 6.31 | 0.29 | -0.74 | 0.14 | 0.46 | 0.56 | 0.97 | 0.20 | -0.23 | 0.05 | 2.328 | 0.142 | 4.04 | 15.9 |
| 2.9 | 4.72 | 5.48 | 6.44 | 0.24 | -0.78 | 0.14 | 0.65 | 0.61 | 1.37 | 0.31 | -0.37 | 0.05 | 2.362 | 0.186 | 5.46 | 16.5 |
| 3.0 | 4.63 | 5.77 | 6.53 | 0.04 | -0.79 | 0.22 | 0.71 | 1.06 | 1.73 | 0.29 | -0.42 | 0.05 | 2.388 | 0.244 | 7.43 | 17.0 |
| 3.1 | 4.74 | 5.62 | 6.75 | -0.04 | -0.90 | 0.31 | 0.82 | 1.65 | 2.71 | 0.14 | -0.72 | 0.23 | 2.415 | 0.357 | 11.23 | 17.8 |
| 3.2 | 4.66 | 5.40 | 5.62 | -0.04 | -0.48 | 0.10 | 1.09 | 1.96 | 3.68 | -0.06 | -1.04 | 0.42 | 2.336 | 0.480 | 15.58 | 17.9 |
| 3.3 | 4.40 | 4.88 | 4.42 | 0.20 | -0.12 | -0.13 | 1.17 | 2.43 | 3.36 | -0.32 | -0.73 | 0.29 | 2.200 | 0.527 | 17.62 | 16.7 |
| 3.4 | 4.31 | 4.24 | 3.93 | 0.65 | -0.23 | -0.16 | 0.98 | 2.00 | 2.41 | -0.21 | -0.50 | 0.12 | 2.084 | 0.432 | 14.88 | 14.3 |
| 3.5 | 4.44 | 4.51 | 4.23 | 0.82 | -0.26 | -0.08 | 0.93 | 1.71 | 1.62 | 0.21 | -0.45 | -0.05 | 2.123 | 0.334 | 11.85 | 13.8 |
| 3.6 | 4.58 | 4.58 | 5.09 | 0.68 | -0.44 | 0.17 | 0.97 | 2.01 | 1.16 | 0.63 | -0.24 | -0.09 | 2.202 | 0.313 | 11.42 | 14.9 |
| 3.7 | 4.75 | 4.28 | 6.27 | 0.23 | -0.93 | 0.39 | 1.14 | 2.16 | 1.68 | 0.73 | -0.49 | 0.10 | 2.287 | 0.362 | 13.58 | 16.3 |
| 3.8 | 4.77 | 4.10 | 6.44 | 0.16 | -0.75 | 0.37 | 1.46 | 2.04 | 3.03 | 0.45 | -1.14 | 0.49 | 2.308 | 0.472 | 18.17 | 17.1 |
| 3.9 | 4.58 | 4.17 | 6.00 | 0.27 | -0.24 | 0.07 | 1.62 | 2.07 | 3.55 | 0.49 | -1.07 | 0.74 | 2.280 | 0.529 | 20.91 | 17.4 |
| 4.0 | 4.58 | 3.78 | 6.04 | 0.26 | -0.35 | -0.51 | 1.64 | 2.43 | 4.21 | 0.65 | -0.70 | 0.78 | 2.274 | 0.607 | 24.62 | 17.9 |
| 4.1 | 4.74 | 3.24 | 5.60 | 0.12 | -0.91 | -0.78 | 1.93 | 1.95 | 5.35 | 0.79 | -1.03 | 0.00 | 2.235 | 0.688 | 28.60 | 17.8 |
| 4.2 | 4.44 | 3.35 | 4.20 | -0.17 | -0.60 | -0.11 | 2.52 | 1.47 | 6.19 | 0.85 | -1.92 | -0.21 | 2.149 | 0.790 | 33.62 | 18.2 |
| 4.3 | 3.78 | 3.58 | 2.83 | -0.39 | 0.18 | -0.11 | 2.63 | 1.29 | 6.02 | 0.59 | -2.10 | 0.23 | 2.017 | 0.821 | 35.80 | 18.4 |
| 4.4 | 3.25 | 3.74 | 1.44 | -0.34 | 0.90 | -0.40 | 2.40 | 1.23 | 5.65 | 0.43 | -1.91 | 0.07 | 1.869 | 0.827 | 36.88 | 18.6 |
| 4.5 | 3.03 | 3.93 | 0.64 | -0.35 | 1.23 | -0.26 | 1.99 | 1.13 | 4.13 | 0.33 | -1.30 | -0.16 | 1.738 | 0.696 | 31.74 | 17.6 |
| 4.6 | 2.95 | 4.14 | 0.95 | -0.25 | 1.25 | -0.06 | 1.67 | 1.19 | 3.27 | 0.23 | -0.92 | -0.16 | 1.739 | 0.588 | 27.40 | 16.1 |
| 4.7 | 3.02 | 4.33 | 1.01 | -0.17 | 1.19 | 0.04 | 1.30 | 1.19 | 2.86 | 0.22 | -0.57 | 0.00 | 1.746 | 0.511 | 24.34 | 15.0 |
| 4.8 | 3.27 | 4.81 | 0.98 | -0.03 | 1.00 | -0.06 | 1.11 | 1.35 | 2.36 | 0.24 | -0.41 | 0.07 | 1.795 | 0.448 | 21.78 | 14.3 |
| 4.9 | 3.46 | 5.07 | 1.22 | 0.05 | 0.95 | -0.07 | 1.14 | 2.25 | 1.80 | 0.49 | -0.34 | 0.06 | 1.861 | 0.464 | 23.05 | 13.6 |
| 5.0 | 3.48 | 4.12 | 1.58 | -0.22 | 0.88 | -0.12 | 1.14 | 2.87 | 1.56 | 0.69 | -0.23 | 0.07 | 1.822 | 0.509 | 25.81 | 12.6 |
| 5.1 | 3.57 | 3.68 | 1.82 | -0.40 | 0.78 | -0.09 | 1.01 | 2.24 | 1.42 | 0.59 | -0.18 | 0.04 | 1.793 | 0.435 | 22.48 | 11.2 |
| 5.2 | 3.78 | 3.94 | 2.02 | -0.49 | 0.75 | -0.09 | 1.00 | 2.46 | 1.36 | 0.65 | -0.19 | 0.11 | 1.853 | 0.433 | 22.82 | 11.8 |
| 5.3 | 3.92 | 3.13 | 2.08 | -0.86 | 0.79 | -0.19 | 1.05 | 2.69 | 1.26 | 0.61 | -0.19 | 0.10 | 1.805 | 0.462 | 24.79 | 11.8 |
| 5.4 | 4.12 | 2.70 | 2.29 | -1.09 | 0.86 | -0.21 | 1.10 | 1.74 | 1.01 | 0.18 | -0.08 | 0.06 | 1.779 | 0.360 | 19.72 | 9.9 |
| 5.5 | 4.36 | 3.25 | 2.71 | -0.93 | 0.86 | -0.27 | 1.37 | 1.13 | 0.97 | -0.24 | 0.09 | -0.02 | 1.880 | 0.308 | 17.17 | 10.1 |
| 5.6 | 4.20 | 3.75 | 2.94 | -0.59 | 0.72 | -0.16 | 1.81 | 1.18 | 1.25 | -0.39 | 0.27 | -0.13 | 1.939 | 0.364 | 20.69 | 11.4 |
| 5.7 | 3.81 | 3.95 | 2.85 | -0.36 | 0.55 | -0.05 | 1.77 | 1.25 | 1.37 | -0.23 | 0.28 | -0.03 | 1.919 | 0.381 | 22.02 | 11.3 |
| 5.8 | 3.71 | 4.26 | 2.86 | -0.48 | 0.44 | -0.15 | 1.50 | 1.31 | 1.26 | -0.08 | 0.27 | 0.09 | 1.932 | 0.352 | 20.67 | 11.3 |
| 5.9 | 3.97 | 4.50 | 3.10 | -0.63 | 0.37 | -0.27 | 1.20 | 1.59 | 1.14 | -0.24 | 0.20 | -0.01 | 1.991 | 0.329 | 19.66 | 11.9 |
| 6.0 | 4.44 | 4.51 | 3.43 | -0.52 | 0.36 | -0.23 | 1.34 | 1.87 | 1.35 | -0.44 | 0.20 | -0.10 | 2.064 | 0.368 | 22.37 | 13.2 |
| 6.1 | 4.65 | 4.57 | 3.39 | -0.39 | 0.29 | -0.21 | 1.75 | 1.97 | 1.64 | -0.51 | 0.18 | -0.11 | 2.094 | 0.427 | 26.37 | 14.1 |
| 6.2 | 4.57 | 4.71 | 3.38 | -0.26 | 0.26 | -0.21 | 2.14 | 2.32 | 1.69 | -0.55 | 0.09 | -0.14 | 2.111 | 0.485 | 30.51 | 14.7 |
| 6.3 | 4.43 | 4.42 | 3.45 | -0.15 | 0.33 | -0.26 | 2.32 | 2.68 | 1.83 | -0.55 | 0.01 | -0.19 | 2.096 | 0.542 | 34.64 | 15.1 |
| 6.4 | 4.39 | 4.25 | 3.48 | -0.06 | 0.47 | -0.21 | 2.52 | 2.60 | 1.99 | -0.58 | 0.04 | -0.34 | 2.089 | 0.567 | 36.79 | 15.2 |
| 6.5 | 4.20 | 4.33 | 3.48 | 0.12 | 0.55 | -0.04 | 2.84 | 2.72 | 2.27 | -0.58 | 0.27 | -0.41 | 2.095 | 0.623 | 41.02 | 15.9 |
| 6.6 | 3.81 | 4.23 | 3.23 | 0.30 | 0.34 | 0.14 | 2.96 | 2.96 | 2.57 | -0.46 | 0.47 | -0.32 | 2.057 | 0.688 | 46.01 | 16.3 |
| 6.7 | 3.51 | 3.99 | 2.83 | 0.41 | 0.05 | 0.15 | 2.81 | 3.05 | 2.58 | -0.24 | 0.46 | -0.17 | 1.987 | 0.709 | 48.14 | 15.8 |
| 6.8 | 3.53 | 4.01 | 2.61 | 0.32 | -0.09 | 0.13 | 2.63 | 3.02 | 2.45 | 0.09 | 0.18 | -0.11 | 1.964 | 0.687 | 47.34 | 15.2 |
| 6.9 | 3.52 | 3.95 | 2.41 | -0.07 | 0.07 | 0.13 | 2.80 | 3.36 | 2.29 | 0.17 | 0.02 | -0.06 | 1.952 | 0.721 | 50.43 | 15.4 |
| 7.0 | 3.30 | 3.57 | 2.38 | -0.32 | 0.15 | 0.04 | 2.79 | 3.43 | 1.99 | -0.16 | 0.09 | 0.08 | 1.898 | 0.721 | 51.16 | 14.7 |
| 7.1 | 3.16 | 3.42 | 2.50 | -0.13 | 0.09 | -0.19 | 2.84 | 3.35 | 1.86 | -0.56 | 0.06 | 0.00 | 1.880 | 0.713 | 51.30 | 14.4 |
| 7.2 | 2.78 | 3.28 | 2.54 | 0.30 | 0.21 | -0.21 | 2.59 | 3.42 | 1.82 | -0.61 | -0.01 | -0.26 | 1.837 | 0.711 | 51.85 | 14.0 |
| 7.3 | 2.99 | 2.98 | 2.55 | 0.55 | 0.27 | 0.01 | 2.14 | 3.42 | 1.70 | -0.33 | 0.14 | -0.41 | 1.813 | 0.667 | 49.35 | 13.4 |
| 7.4 | 3.31 | 2.72 | 2.67 | 0.56 | 0.17 | 0.19 | 2.22 | 3.12 | 1.57 | -0.07 | 0.18 | -0.30 | 1.818 | 0.634 | 47.52 | 13.1 |
| 7.5 | 3.34 | 2.78 | 2.84 | 0.48 | 0.15 | 0.22 | 2.39 | 2.82 | 1.48 | 0.11 | 0.17 | -0.22 | 1.832 | 0.609 | 46.31 | 12.8 |
| 7.6 | 3.26 | 2.97 | 3.11 | 0.32 | 0.09 | 0.27 | 2.47 | 2.60 | 1.49 | 0.23 | 0.19 | -0.17 | 1.860 | 0.587 | 45.25 | 12.9 |
| 7.7 | 3.19 | 3.37 | 3.31 | 0.23 | 0.04 | 0.32 | 2.39 | 2.65 | 1.72 | 0.13 | 0.10 | -0.07 | 1.908 | 0.590 | 46.06 | 13.4 |
| 7.8 | 3.30 | 3.45 | 3.29 | 0.36 | 0.11 | 0.29 | 2.31 | 3.11 | 1.96 | 0.16 | 0.05 | 0.06 | 1.937 | 0.634 | 50.13 | 14.1 |
| 7.9 | 3.50 | 3.12 | 3.18 | 0.35 | 0.14 | 0.21 | 2.39 | 3.22 | 2.01 | 0.40 | 0.11 | 0.12 | 1.924 | 0.660 | 52.85 | 14.3 |
| 8.0 | 3.53 | 3.13 | 3.24 | 0.09 | 0.08 | 0.10 | 2.65 | 3.11 | 1.99 | 0.59 | 0.11 | 0.14 | 1.935 | 0.668 | 54.14 | 14.6 |
| 8.1 | 3.37 | 3.17 | 3.32 | -0.20 | 0.09 | 0.06 | 2.77 | 3.28 | 2.11 | 0.49 | 0.04 | 0.05 | 1.943 | 0.700 | 57.45 | 15.2 |
| 8.2 | 3.29 | 2.94 | 3.31 | -0.35 | 0.18 | 0.11 | 2.73 | 3.39 | 2.19 | 0.33 | 0.05 | 0.06 | 1.924 | 0.720 | 59.86 | 15.4 |
| 8.3 | 3.39 | 2.92 | 3.38 | -0.42 | 0.17 | 0.07 | 2.75 | 3.28 | 2.27 | 0.10 | 0.12 | 0.10 | 1.934 | 0.715 | 60.14 | 15.4 |
| 8.4 | 3.41 | 2.92 | 3.45 | -0.33 | 0.15 | 0.02 | 2.98 | 3.47 | 2.48 | -0.11 | 0.10 | 0.08 | 1.959 | 0.760 | 64.68 | 16.1 |
| 8.5 | 3.19 | 2.63 | 3.32 | -0.13 | 0.19 | 0.01 | 3.16 | 3.53 | 2.71 | -0.20 | 0.11 | 0.04 | 1.925 | 0.814 | 70.10 | 16.6 |
| 8.6 | 2.97 | 2.47 | 3.13 | -0.01 | 0.23 | 0.05 | 3.02 | 3.32 | 2.72 | -0.06 | 0.14 | 0.01 | 1.874 | 0.806 | 70.28 | 16.0 |
| 8.7 | 3.12 | 2.54 | 3.14 | -0.12 | 0.25 | 0.09 | 2.87 | 3.11 | 2.69 | 0.00 | 0.27 | 0.08 | 1.877 | 0.770 | 67.90 | 15.4 |
| 8.8 | 3.31 | 2.87 | 3.20 | -0.18 | 0.11 | 0.01 | 3.02 | 3.02 | 2.81 | -0.10 | 0.31 | 0.13 | 1.927 | 0.765 | 68.27 | 15.8 |
| 8.9 | 3.29 | 3.22 | 3.12 | -0.15 | 0.15 | -0.05 | 3.38 | 3.47 | 3.01 | -0.27 | 0.29 | 0.07 | 1.976 | 0.832 | 75.07 | 17.2 |
| 9.0 | 2.96 | 2.90 | 2.97 | 0.09 | 0.07 | -0.06 | 3.54 | 4.06 | 3.06 | -0.38 | 0.44 | -0.02 | 1.944 | 0.914 | 83.39 | 18.1 |
| 9.1 | 2.83 | 2.49 | 2.93 | 0.32 | -0.12 | 0.06 | 3.42 | 4.06 | 3.11 | -0.24 | 0.42 | -0.05 | 1.901 | 0.928 | 85.63 | 18.2 |
| 9.2 | 2.86 | 2.27 | 2.89 | 0.33 | -0.23 | 0.11 | 3.49 | 4.20 | 3.19 | -0.03 | 0.31 | 0.07 | 1.895 | 0.957 | 89.21 | 18.7 |
| 9.3 | 2.79 | 1.87 | 2.85 | 0.29 | -0.23 | 0.00 | 3.62 | 4.11 | 3.32 | 0.03 | 0.19 | 0.13 | 1.865 | 0.987 | 93.07 | 19.0 |
| 9.4 | 2.73 | 1.81 | 2.78 | 0.32 | -0.22 | -0.08 | 3.77 | 3.97 | 3.48 | 0.12 | 0.15 | 0.05 | 1.858 | 1.007 | 95.93 | 19.3 |
| 9.5 | 2.49 | 1.61 | 2.59 | 0.27 | -0.22 | 0.00 | 4.08 | 4.13 | 3.80 | 0.29 | 0.07 | -0.03 | 1.846 | 1.085 | 104.47 | 20.6 |
| 9.6 | 1.96 | 1.12 | 2.05 | 0.09 | -0.15 | 0.06 | 4.10 | 4.01 | 3.88 | 0.34 | 0.06 | 0.06 | 1.740 | 1.148 | 111.71 | 21.3 |
| 9.7 | 1.69 | 0.93 | 1.72 | 0.03 | -0.19 | 0.01 | 3.82 | 3.58 | 3.53 | 0.29 | 0.09 | 0.12 | 1.638 | 1.112 | 109.36 | 20.2 |
| 9.8 | 1.58 | 0.97 | 1.78 | -0.04 | -0.24 | -0.09 | 3.65 | 3.35 | 3.29 | 0.31 | 0.07 | 0.17 | 1.607 | 1.067 | 106.01 | 19.1 |
| 9.9 | 1.44 | 0.87 | 1.82 | -0.15 | -0.34 | -0.26 | 3.50 | 3.22 | 3.35 | 0.29 | -0.04 | 0.04 | 1.582 | 1.061 | 106.45 | 19.1 |
| 10.0 | 1.35 | 0.85 | 1.64 | -0.20 | -0.23 | -0.17 | 3.24 | 2.89 | 3.37 | 0.18 | -0.24 | -0.18 | 1.533 | 1.034 | 104.81 | 18.3 |
| 10.1 | 1.48 | 1.01 | 1.52 | -0.18 | -0.06 | 0.00 | 3.06 | 2.68 | 3.29 | 0.12 | -0.23 | -0.19 | 1.522 | 0.988 | 101.17 | 17.1 |
| 10.2 | 1.57 | 1.16 | 1.40 | -0.20 | -0.03 | 0.07 | 3.12 | 2.63 | 3.24 | 0.09 | -0.16 | -0.13 | 1.528 | 0.980 | 101.35 | 16.9 |
| 10.3 | 1.41 | 1.21 | 1.24 | -0.20 | -0.01 | 0.08 | 3.15 | 2.55 | 3.12 | 0.00 | -0.19 | -0.08 | 1.500 | 0.981 | 102.38 | 16.8 |
| 10.4 | 1.31 | 1.33 | 1.13 | -0.11 | 0.07 | 0.10 | 2.97 | 2.49 | 2.91 | -0.05 | -0.17 | -0.09 | 1.469 | 0.950 | 100.13 | 16.0 |
| 10.5 | 1.33 | 1.42 | 1.18 | -0.03 | 0.06 | 0.17 | 2.81 | 2.45 | 2.70 | 0.02 | -0.14 | -0.05 | 1.461 | 0.907 | 96.57 | 15.1 |
| 10.6 | 1.41 | 1.57 | 1.27 | -0.10 | 0.13 | 0.17 | 2.70 | 2.41 | 2.63 | 0.06 | -0.16 | 0.02 | 1.477 | 0.874 | 93.88 | 14.4 |
| 10.7 | 1.49 | 1.73 | 1.26 | -0.10 | 0.20 | 0.18 | 2.66 | 2.50 | 2.57 | 0.01 | -0.07 | 0.08 | 1.495 | 0.861 | 93.37 | 14.3 |
| 10.8 | 1.53 | 1.81 | 1.31 | -0.07 | 0.16 | 0.16 | 2.63 | 2.65 | 2.43 | 0.02 | 0.02 | 0.17 | 1.508 | 0.852 | 93.26 | 14.1 |
| 10.9 | 1.60 | 1.76 | 1.42 | -0.07 | 0.12 | 0.08 | 2.56 | 2.78 | 2.38 | 0.03 | 0.04 | 0.22 | 1.521 | 0.847 | 93.60 | 14.0 |
| 11.0 | 1.72 | 1.70 | 1.52 | -0.08 | 0.07 | -0.01 | 2.57 | 2.80 | 2.37 | 0.05 | 0.05 | 0.25 | 1.535 | 0.840 | 93.70 | 13.9 |
| 11.1 | 1.80 | 1.74 | 1.61 | -0.13 | 0.05 | -0.11 | 2.64 | 2.80 | 2.43 | 0.04 | 0.00 | 0.21 | 1.558 | 0.843 | 94.81 | 14.1 |
| 11.2 | 1.81 | 1.79 | 1.61 | -0.10 | 0.09 | -0.16 | 2.69 | 2.90 | 2.49 | -0.01 | 0.01 | 0.12 | 1.572 | 0.857 | 97.25 | 14.5 |
| 11.3 | 1.88 | 1.78 | 1.63 | -0.09 | 0.06 | -0.16 | 2.72 | 3.00 | 2.51 | 0.03 | 0.05 | 0.09 | 1.585 | 0.866 | 99.18 | 14.7 |
| 11.4 | 1.95 | 1.75 | 1.62 | -0.13 | 0.00 | -0.19 | 2.82 | 3.13 | 2.56 | 0.03 | 0.00 | 0.02 | 1.601 | 0.887 | 102.45 | 15.2 |
| 11.5 | 1.97 | 1.65 | 1.58 | -0.17 | 0.04 | -0.14 | 2.96 | 3.23 | 2.58 | 0.03 | -0.08 | -0.06 | 1.603 | 0.912 | 106.29 | 15.7 |
| 11.6 | 1.95 | 1.57 | 1.59 | -0.23 | 0.16 | -0.08 | 3.12 | 3.31 | 2.54 | -0.05 | -0.08 | -0.07 | 1.603 | 0.931 | 109.52 | 16.1 |
| 11.7 | 1.85 | 1.47 | 1.67 | -0.19 | 0.20 | -0.02 | 3.24 | 3.36 | 2.54 | -0.18 | 0.05 | -0.06 | 1.602 | 0.951 | 112.81 | 16.5 |
| 11.8 | 1.76 | 1.39 | 1.72 | -0.09 | 0.13 | -0.02 | 3.32 | 3.42 | 2.63 | -0.23 | 0.08 | 0.00 | 1.604 | 0.975 | 116.57 | 17.0 |
| 11.9 | 1.66 | 1.23 | 1.73 | 0.02 | 0.12 | -0.06 | 3.40 | 3.51 | 2.72 | -0.25 | 0.09 | 0.00 | 1.597 | 1.006 | 121.29 | 17.6 |
| 12.0 | 1.54 | 1.06 | 1.70 | 0.15 | 0.11 | -0.08 | 3.49 | 3.47 | 2.84 | -0.15 | 0.09 | -0.02 | 1.581 | 1.032 | 125.56 | 18.2 |
| 12.1 | 1.36 | 0.97 | 1.63 | 0.15 | 0.11 | -0.09 | 3.55 | 3.42 | 2.91 | -0.02 | 0.12 | -0.06 | 1.560 | 1.055 | 129.43 | 18.7 |
| 12.2 | 1.19 | 0.92 | 1.57 | 0.10 | 0.07 | -0.04 | 3.45 | 3.43 | 2.99 | 0.05 | 0.13 | -0.12 | 1.539 | 1.069 | 132.20 | 19.0 |
| 12.3 | 1.23 | 0.77 | 1.46 | 0.05 | 0.08 | 0.04 | 3.40 | 3.45 | 3.02 | 0.07 | 0.13 | -0.10 | 1.523 | 1.080 | 134.62 | 19.2 |
| 12.4 | 1.16 | 0.65 | 1.42 | 0.01 | 0.05 | 0.07 | 3.57 | 3.39 | 3.05 | 0.08 | 0.15 | -0.03 | 1.515 | 1.103 | 138.60 | 19.8 |
| 12.5 | 0.91 | 0.52 | 1.35 | -0.03 | 0.03 | 0.03 | 3.58 | 3.32 | 3.11 | 0.08 | 0.15 | 0.02 | 1.481 | 1.126 | 142.65 | 20.3 |
| 13.0 | 0.55 | 0.25 | 0.90 | -0.14 | -0.10 | 0.07 | 3.31 | 3.03 | 3.18 | 0.03 | 0.13 | 0.01 | 1.376 | 1.152 | 151.82 | 21.2 |
| 13.5 | 0.13 | -0.01 | 0.45 | -0.04 | -0.08 | -0.03 | 3.15 | 2.79 | 3.07 | -0.17 | 0.00 | 0.00 | 1.264 | 1.187 | 162.42 | 22.8 |
| 14.0 | -0.26 | -0.17 | 0.12 | 0.09 | 0.00 | 0.05 | 2.84 | 2.68 | 2.79 | -0.08 | 0.00 | -0.04 | 1.155 | 1.199 | 170.13 | 24.1 |
| 14.5 | -0.26 | -0.31 | -0.06 | 0.08 | -0.02 | 0.03 | 2.32 | 2.14 | 2.54 | -0.03 | 0.04 | -0.02 | 1.033 | 1.129 | 165.93 | 23.7 |
| 15.0 | -0.34 | -0.30 | -0.25 | 0.03 | -0.03 | -0.03 | 2.13 | 1.91 | 2.17 | 0.05 | 0.01 | 0.01 | 0.947 | 1.093 | 166.17 | 24.0 |
| 15.5 | -0.36 | -0.23 | -0.23 | -0.04 | -0.01 | 0.01 | 1.89 | 1.73 | 1.98 | 0.01 | -0.03 | -0.04 | 0.898 | 1.039 | 163.21 | 23.3 |
| 16.0 | -0.33 | -0.20 | -0.20 | 0.04 | 0.01 | 0.02 | 1.65 | 1.60 | 1.74 | -0.01 | 0.03 | 0.02 | 0.847 | 0.980 | 158.91 | 22.5 |
| 16.5 | -0.28 | -0.16 | -0.19 | -0.01 | -0.02 | 0.00 | 1.46 | 1.41 | 1.59 | 0.03 | 0.01 | -0.01 | 0.804 | 0.925 | 154.68 | 21.8 |
| 17.0 | -0.23 | -0.13 | -0.19 | 0.01 | -0.03 | 0.02 | 1.34 | 1.34 | 1.41 | -0.01 | -0.01 | -0.02 | 0.772 | 0.882 | 151.91 | 21.2 |
| 17.5 | -0.21 | -0.15 | -0.14 | 0.00 | 0.01 | 0.00 | 1.29 | 1.30 | 1.32 | 0.01 | -0.04 | 0.01 | 0.757 | 0.861 | 152.69 | 20.9 |
| 18.0 | -0.21 | -0.16 | -0.16 | 0.01 | 0.01 | 0.01 | 1.13 | 1.23 | 1.25 | 0.01 | 0.02 | 0.02 | 0.720 | 0.835 | 152.32 | 21.3 |
| 18.5 | -0.17 | -0.23 | -0.17 | -0.02 | -0.02 | -0.01 | 1.09 | 1.11 | 1.11 | 0.03 | -0.01 | 0.01 | 0.682 | 0.809 | 151.74 | 21.7 |
| 19.0 | -0.18 | -0.20 | -0.15 | -0.03 | -0.01 | -0.03 | 0.94 | 0.98 | 1.02 | 0.01 | -0.01 | 0.00 | 0.640 | 0.766 | 147.58 | 21.9 |
| 19.5 | -0.13 | -0.19 | -0.15 | -0.02 | 0.00 | 0.01 | 0.87 | 0.87 | 0.92 | -0.02 | -0.02 | -0.01 | 0.610 | 0.728 | 143.87 | 21.9 |
| 20.0 | -0.15 | -0.16 | -0.13 | 0.00 | 0.01 | 0.01 | 0.78 | 0.75 | 0.83 | 0.00 | 0.00 | -0.01 | 0.572 | 0.688 | 139.41 | 22.3 |
| 20.5 | -0.09 | -0.09 | -0.10 | 0.00 | 0.01 | 0.01 | 0.70 | 0.66 | 0.75 | -0.01 | 0.00 | 0.00 | 0.556 | 0.635 | 131.93 | 21.3 |
| 21.0 | -0.07 | -0.07 | -0.10 | 0.00 | -0.01 | 0.01 | 0.62 | 0.57 | 0.64 | -0.01 | 0.00 | 0.01 | 0.520 | 0.589 | 125.46 | 21.8 |
| 21.5 | -0.04 | -0.01 | -0.04 | -0.01 | -0.01 | 0.00 | 0.54 | 0.53 | 0.58 | 0.00 | 0.01 | 0.00 | 0.510 | 0.537 | 116.98 | 20.5 |
| 22.0 | 0.01 | 0.04 | 0.01 | 0.00 | 0.00 | 0.00 | 0.49 | 0.49 | 0.51 | 0.00 | 0.00 | 0.01 | 0.509 | 0.488 | 108.79 | 19.0 |
| 22.5 | 0.05 | 0.06 | 0.06 | -0.02 | 0.00 | 0.00 | 0.44 | 0.44 | 0.46 | -0.01 | -0.01 | 0.00 | 0.504 | 0.443 | 101.10 | 18.0 |
| 23.0 | 0.08 | 0.10 | 0.09 | 0.00 | -0.01 | 0.00 | 0.40 | 0.41 | 0.43 | 0.00 | 0.00 | 0.00 | 0.506 | 0.407 | 94.98 | 16.8 |
| 23.5 | 0.12 | 0.13 | 0.12 | -0.01 | -0.01 | 0.01 | 0.35 | 0.36 | 0.38 | -0.01 | 0.00 | 0.01 | 0.502 | 0.361 | 86.07 | 15.9 |
| 24.0 | 0.16 | 0.15 | 0.14 | 0.00 | 0.00 | 0.00 | 0.31 | 0.32 | 0.34 | -0.01 | -0.01 | 0.01 | 0.504 | 0.321 | 77.99 | 14.7 |
| 24.5 | 0.20 | 0.20 | 0.20 | 0.00 | 0.00 | 0.00 | 0.29 | 0.28 | 0.31 | 0.00 | -0.01 | 0.00 | 0.526 | 0.280 | 69.41 | 12.6 |

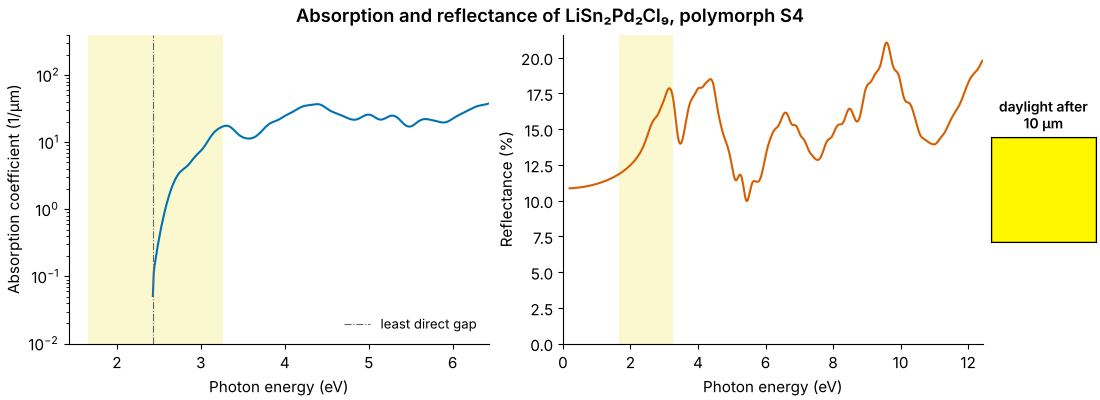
The absorption coefficient of the mean permittivity (left), and the reflectance face on as a mean over polarisations, smoothed by 0.05 eV (middle), moved up by 1.05 eV to HSE06's gap. Yellow marks the visible range. The square is the colour of daylight after 10 µm of the crystal, with no loss to reflection.

Daylight that has passed 10 µm of the crystal has the CIELAB coordinates L* 95, a* -14, b* 134, which is yellow. With no shift it has L* 0, a* 0, b* 0, which is black. Daylight and the eye are the CIE's standards, D65 and the observer of 1931.

These are the most prominent peaks of the mean ε₂ between bands below 12 eV, after smoothing by 0.1 eV. The shares are those of the transitions within 0.25 eV of each, by the shells on which they start and end.

| Energy (eV) | ε₂ | Largest shares |
| --- | --- | --- |
| 3.26 | 2.11 | Pd d → Pd d 36%, Pd d → Cl p 21% and Pd d → Sn s 11% |
| 4.24 | 3.26 | Pd d → Pd d 28%, Cl p → Pd d 19% and Pd d → Cl p 17% |
| 6.70 | 2.78 | Cl p → Pd d 20%, Pd d → Sn p 13% and Cl p → Cl p 13% |
| 9.54 | 3.91 | Cl p → Sn p 27%, Cl p → Cl p 14% and Pd d → Sn p 10% |

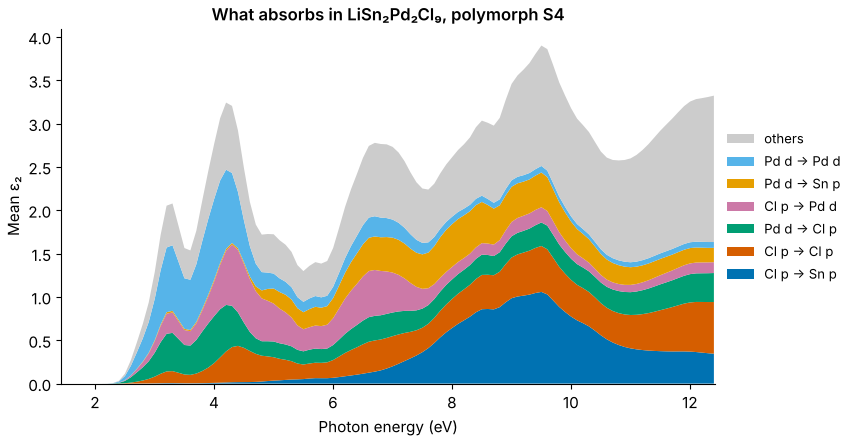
The mean ε₂, moved up by 1.05 eV to HSE06's gap, smoothed by 0.1 eV and split by the shells on which its transitions start and end. The shares are those at the coarser mesh's points, by the states' weights in the atoms' spheres.

#### Energy loss and films

A fast electron loses energy in proportion to −Im(1/ε), which peaks at a plasmon, where ε₁ passes through zero. A peak at which ε₁ stays far from zero comes from transitions between bands, and the main plasmon can lie above the range shown. Local fields, which are left out, move such peaks, and transitions above 30 eV count here only by their static part. The curve is highest near the end of its range, and isn't reliable there, since local fields can damp such a rise strongly and the calculated bands are running out.

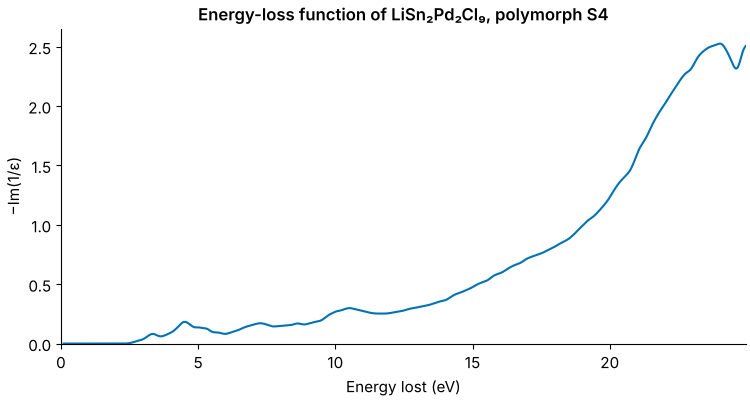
The loss function of the mean permittivity, as fast electrons would see it at small angles, moved up by 1.05 eV to HSE06's gap, smoothed by 0.1 eV.

A free-standing film of thickness d passes the share |(1 − r²) e^(iδ) / (1 − r² e^(2iδ))|² of the light, with r = (√ε − 1)/(√ε + 1) and δ = 2π √ε d/λ. The table gives it in %, for the mean permittivity.

| Wavelength (nm) | 50 nm | 200 nm | 1000 nm |
| --- | --- | --- | --- |
| 193 | 12.0 | 0.0 | 0.0 |
| 248 | 24.2 | 0.5 | 0.0 |
| 355 | 38.3 | 6.8 | 0.0 |
| 405 | 37.0 | 10.0 | 0.0 |
| 486 | 53.3 | 74.1 | 32.1 |
| 589 | 64.6 | 60.8 | 84.2 |
| 656 | 69.0 | 73.8 | 67.1 |
| 1064 | 84.7 | 78.4 | 81.7 |
| 1550 | 92.0 | 64.2 | 65.5 |
| 2500 | 96.7 | 71.9 | 66.3 |

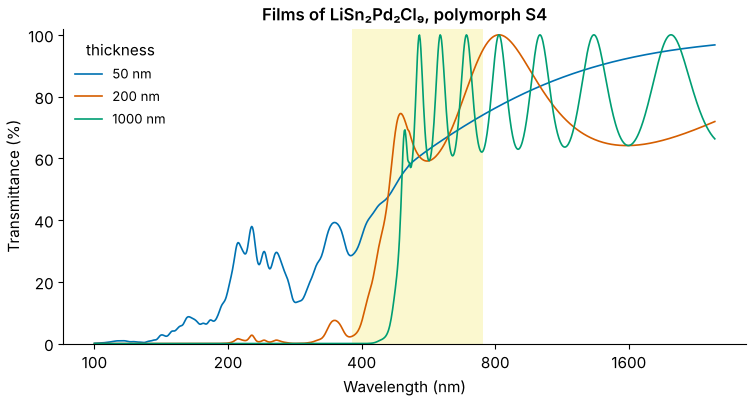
The transmittance of free-standing films of fine grains, with their interference fringes, moved up by 1.05 eV to HSE06's gap. Yellow marks the visible range.

#### Refractive index

Under the gap the principal indices are the roots of the tensor's eigenvalues, and the birefringence is the greatest less the least. The lattice's part, which lowers the index in the infrared, is left out.

| Wavelength (nm) | Least | Middle | Greatest | Mean | Birefringence |
| --- | --- | --- | --- | --- | --- |
| 589 | 1.960 | 2.126 | 2.245 | 2.110 | 0.285 |
| 656 | 1.941 | 2.092 | 2.198 | 2.077 | 0.257 |
| 1064 | 1.902 | 2.027 | 2.108 | 2.012 | 0.206 |
| 1550 | 1.891 | 2.010 | 2.085 | 1.996 | 0.194 |
| 2500 | 1.886 | 2.002 | 2.074 | 1.987 | 0.188 |
| 5000 | 1.883 | 1.998 | 2.069 | 1.983 | 0.186 |

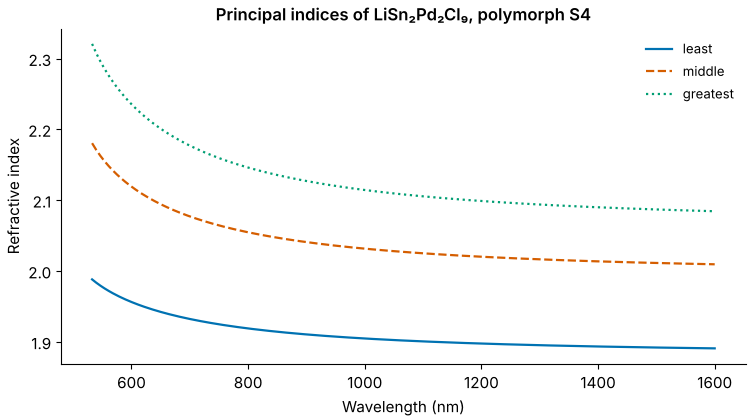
The three principal refractive indices where the crystal doesn't absorb by direct transitions, moved up by 1.05 eV to HSE06's gap. The lattice's part is left out.

Up to 1.82 eV the mean permittivity fits Sellmeier's form n² = 2.7576 + 1.1766 λ²/(λ² − 0.10678), with λ in µm, and misses by 1.9e-04 as a root mean square. From it come the group index, n − λ dn/dλ, and the dispersion of the group velocity, λ³/(2πc²) d²n/dλ². The lattice's part, which turns the dispersion negative in the infrared, is left out.

| Wavelength (nm) | Index | Group index | Dispersion (fs²/mm) |
| --- | --- | --- | --- |
| 1064 | 2.014 | 2.081 | 428 |
| 1550 | 1.997 | 2.026 | 250 |
| 2500 | 1.989 | 1.999 | 142 |

#### Excitons

The gap is indirect, so this is the exciton between the two band edges, and not the one that light makes directly. The band structure's run gave the edges' curvatures along x, y and z, as inverse masses in units of the free electron's: 0.262, 1.092, 0.000 for holes and 0.147, 0.714, -0.010 for electrons. Their means are 0.451 and 0.284, so the reduced mass is μ = 1/(0.451 + 0.284) = 1.361. With the electronic permittivity ε = 3.93, the hydrogen model binds an exciton by 13.606 eV × μ/ε² = 1196 meV, at a radius of 0.529 Å × ε/μ = 1.5 Å. That radius is under 8 Å, the least at which the model is trusted here, so the number only says that the exciton is tightly bound.

#### As a solar absorber

A film of thickness d with a mirror behind it absorbs the share 1 − exp(−2αd) of each energy in the standard spectrum AM1.5G (ASTM G173, 1000 W/m²), which gives its short-circuit current J. Its dark current is taken as the emission of a perfect absorber with its gap of 2.3595 eV, without spin–orbit coupling, at 300 K: J₀ = 2πq (kT)³ (x² + 2x + 2) exp(−x)/(h³c²) = 5.36e-34 mA/cm², with q the electron's charge and x the gap over kT. So a weak edge lowers the current, and isn't allowed to raise the open-circuit voltage, V = kT ln(J/J₀ + 1)/q. The efficiency is the greatest power on the diode's curve, J × V × the fill factor, over the sunlight's. All the sunlight above the gap would give 8.1 mA/cm² and 15.3%, which is Shockley and Queisser's limit. Defects, reflection and transport are left out.

| Thickness (nm) | J (mA/cm²) | Share of the light above the gap (%) | V (V) | Fill factor | Efficiency (%) |
| --- | --- | --- | --- | --- | --- |
| 50 | 2.41 | 30 | 2.003 | 0.932 | 4.5 |
| 100 | 3.51 | 44 | 2.013 | 0.932 | 6.6 |
| 200 | 4.55 | 56 | 2.020 | 0.932 | 8.6 |
| 500 | 5.61 | 70 | 2.025 | 0.932 | 10.6 |
| 1000 | 6.17 | 77 | 2.028 | 0.932 | 11.7 |
| 2000 | 6.59 | 82 | 2.029 | 0.932 | 12.5 |
| 5000 | 6.95 | 86 | 2.031 | 0.932 | 13.2 |

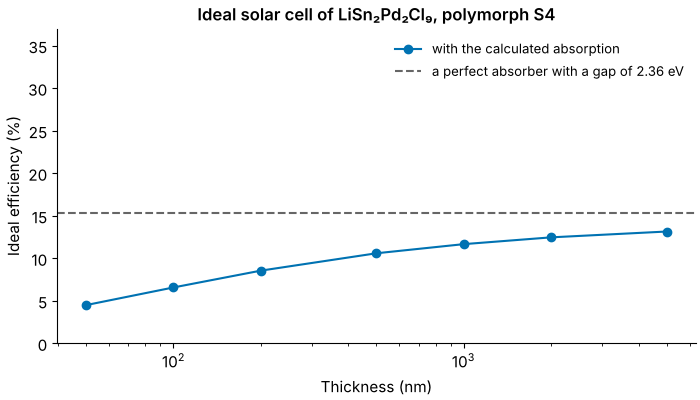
An ideal solar cell's efficiency against the film's thickness, with two passes of the light and a perfect absorber's dark current.

#### Error bars

Each value was found again from the coarser mesh's spectrum, and with the gap raised by its own error bar. Its error bar is the root of the sum of the two changes' squares. That covers the sampling of the Brillouin zone alone, and not along a₃, where both meshes have the same count. The last column has each value with r²SCAN+rVV10's own gap, and so shows how much it hangs on the functional. Neither covers excitons, local fields or the lattice's motion.

|  | Finer mesh | Coarser mesh | Gap raised by its error bar | ± | With no shift |
| --- | --- | --- | --- | --- | --- |
| Mean electronic permittivity after the shift | 3.934 | 3.934 | 3.932 | 0.002 | 4.510 |
| Least principal permittivity | 3.543 | 3.543 | 3.542 | 0.001 | 3.949 |
| Greatest principal permittivity | 4.272 | 4.272 | 4.270 | 0.002 | 5.015 |
| Mean index at 589 nm | 2.1105 | 2.1103 | 2.1094 | 0.0011 | – |
| Birefringence at 589 nm without local fields | 0.2853 | 0.2854 | 0.2845 | 0.0008 | – |
| Energy at which absorption first reaches 1 per µm (eV) | 2.576 | 2.580 | 2.581 | 0.006 | 1.574 |
| Absorption 0.5 eV above the least direct gap (1/µm) | 6.04 | 5.65 | 6.05 | 0.39 | 3.78 |
| Absorption 1 eV above the least direct gap (1/µm) | 13.70 | 13.25 | 13.71 | 0.45 | 9.24 |
| Ideal solar efficiency of a 500 nm film (%) | 10.59 | 10.57 | 10.52 | 0.08 | 25.20 |
| Ideal solar efficiency of a 2 µm film (%) | 12.47 | 12.55 | 12.38 | 0.12 | 28.88 |
| Solar limit of a perfect absorber with the same gap (%) | 15.28 | 15.28 | 15.19 | 0.09 | 33.20 |
| Reflectance at 589 nm (%) | 12.74 | 12.74 | 12.72 | 0.02 | 18.58 |

The error bar of HSE06's gaps is the 0.0046 eV between its two meshes, and covers the mesh alone.

#### Limits

The least gap is 0.07 eV under the least direct one, and absorption between the two, which needs a phonon, is left out.

HSE06's own direct gap is as low as 2.39 eV at its few points, so the single shift's 2.43 eV is too high.

The shift rests on HSE06. Another hybrid can give another gap, which the error bars don't cover.

The exciton's radius is too small for the hydrogen model, so its binding is only a rough size.

Local fields differ between the axes, so they can change the birefringence by far more than its error bar here. A self-consistent response to a field includes them, and this spectrum doesn't.

Gaussians at a few k-points give the absorption just above the edge as separate bumps, and what they spill under the least direct gap is cut from ε₂ but kept in ε₁. So the onset and any thin film's efficiency are rough.



Further known sources of error: the limited number of empty bands; the electrons' incomplete convergence.

## Carrier masses of LiSn2Pd2Cl9 (S4)

The bands are VASP's, in r²SCAN, with a Hubbard U where the polymorph has one.

The values are those of state S4, which stands for the polymorph.

### The bands

The cell, in Å, is the one relaxed in r²SCAN+rVV10, with 42 atoms. Tensors below are in its Cartesian frame, directions in square brackets are the nearest short multiples of its vectors, within 8°, and k-points are fractions of its reciprocal vectors.

```
    6.3571     0.0154    -0.0411
    1.9569     6.3385     0.0124
    2.9107     2.4263    27.5548
```

The density was found in r²SCAN without spin–orbit coupling, in VASP, with plane waves to 500 eV on a 4×4×2 mesh. rVV10, which serves the forces, is left out.

VASP printed these iterations, with the energy, its change and the residuals:

```
       N       E                     dE             d eps       ncg     rms          rms(c)
DAV:   1    -0.498445620948E+03   -0.49845E+03   -0.11219E+01 17928   0.225E+01    0.786E+00
DAV:   2    -0.497486003733E+03    0.95962E+00   -0.49268E+00 17752   0.260E+01    0.424E+00
DAV:   3    -0.497487369959E+03   -0.13662E-02   -0.87113E-01 18560   0.605E+00    0.295E+00
DAV:   4    -0.497476425064E+03    0.10945E-01   -0.13263E-01 18752   0.220E+00    0.212E+00
DAV:   5    -0.497475636807E+03    0.78826E-03   -0.69381E-02 18448   0.129E+00    0.371E-01
DAV:   6    -0.497477331706E+03   -0.16949E-02   -0.30381E-02 18160   0.851E-01    0.337E-01
DAV:   7    -0.497476910903E+03    0.42080E-03   -0.23207E-03 15808   0.269E-01    0.283E-01
DAV:   8    -0.497476196545E+03    0.71436E-03   -0.11193E-03 12424   0.180E-01    0.580E-02
DAV:   9    -0.497476181497E+03    0.15048E-04   -0.64633E-04  9040   0.165E-01    0.515E-02
DAV:  10    -0.497476167044E+03    0.14453E-04   -0.96472E-05  6880   0.145E-01    0.394E-02
DAV:  11    -0.497476159780E+03    0.72637E-05   -0.74100E-05  6880   0.140E-01
   1 F= -.49747616E+03 E0= -.49747616E+03  d E =-.957287E-13
```

Transport needs the bands' slopes within a few kT of each edge, which a uniform mesh smooths over where a valley is narrow. So the levels were found on an 8×8×2 mesh, and its spacing was then halved at some of the places where a band bends sharply near an edge, the sharpest first. That gave 115 distinct k-points, 68 of them on the uniform mesh. 15 valence and 6 conduction bands come within 1.2 eV of the edges, and BoltzTraP2 fitted each by a Fourier series that reaches 102 Å in real space. The density, the levels and the fit took 19576 s on 16 CPUs (AMD EPYC).

These are the levels in eV that VASP returned at those k-points, beginning with the nearest to either edge. V1 is the highest valence level and C1 the lowest conduction level.

| k | V3 | V2 | V1 | C1 | C2 | C3 |
| --- | --- | --- | --- | --- | --- | --- |
| (0.5, 0.5, 0.5) | 0.8145 | 0.8345 | 0.9118 | 2.6584 | 2.7300 | 2.9006 |
| (0.5, 0, 0) | 1.2406 | 1.2981 | 1.3509 | 2.8952 | 2.9569 | 2.9802 |
| (0.5, 0, 0.5) | 1.2405 | 1.2981 | 1.3509 | 2.8965 | 2.9576 | 2.9751 |
| (0.5, 0.5, 0) | 0.8143 | 0.8347 | 0.9118 | 2.6586 | 2.7302 | 2.8995 |
| (0.375, 0, 0) | 1.2386 | 1.2957 | 1.3455 | 2.8631 | 2.9348 | 2.9844 |
| (0.375, 0, 0.5) | 1.2387 | 1.2958 | 1.3455 | 2.8658 | 2.9305 | 2.9819 |
| (0.375, 0.375, 0) | 0.8351 | 0.8932 | 0.9964 | 2.6655 | 2.7384 | 2.9040 |
| (0.375, 0.375, 0.5) | 0.8359 | 0.8931 | 0.9964 | 2.6655 | 2.7379 | 2.9048 |
| (0.312, 0, 0) | 1.2368 | 1.2936 | 1.3403 | 2.8310 | 2.9079 | 2.9871 |
| (0.312, 0, 0.25) | 1.2368 | 1.2936 | 1.3403 | 2.8333 | 2.9028 | 2.9880 |
| (0.25, 0, 0) | 1.2350 | 1.2915 | 1.3354 | 2.7950 | 2.8752 | 2.9713 |
| (0.25, 0, 0.5) | 1.2350 | 1.2916 | 1.3354 | 2.7983 | 2.8696 | 2.9726 |
| (0.25, 0, 0.25) | 1.2351 | 1.2915 | 1.3354 | 2.7980 | 2.8691 | 2.9761 |
| (0.25, 0, −0.25) | 1.2349 | 1.2915 | 1.3354 | 2.7953 | 2.8759 | 2.9683 |
| (0.188, 0, 0) | 1.2337 | 1.2899 | 1.3319 | 2.7603 | 2.8412 | 2.9361 |
| (0.188, 0, 0.25) | 1.2337 | 1.2900 | 1.3319 | 2.7635 | 2.8352 | 2.9396 |
| (0.188, 0, 0.5) | 1.2335 | 1.2900 | 1.3319 | 2.7626 | 2.8381 | 2.9368 |
| (0.188, 0, −0.25) | 1.2335 | 1.2900 | 1.3319 | 2.7595 | 2.8442 | 2.9331 |
| (0.312, 0.062, 0) | 1.2220 | 1.2793 | 1.3305 | 2.8018 | 2.8770 | 2.9809 |
| (0.312, 0.062, 0.25) | 1.2220 | 1.2794 | 1.3305 | 2.8033 | 2.8736 | 2.9819 |
| (0.25, 0.375, 0) | 0.8520 | 0.9085 | 1.0125 | 2.6793 | 2.7554 | 2.8983 |
| (0.125, 0, 0.5) | 1.2324 | 1.2890 | 1.3300 | 2.7321 | 2.8124 | 2.9023 |
| (0.125, 0, 0) | 1.2328 | 1.2890 | 1.3299 | 2.7319 | 2.8110 | 2.9041 |
| (0.125, 0, 0.25) | 1.2328 | 1.2890 | 1.3299 | 2.7343 | 2.8070 | 2.9060 |
| (0.125, 0, −0.25) | 1.2325 | 1.2889 | 1.3299 | 2.7299 | 2.8163 | 2.9003 |
| (0.25, 0.375, 0.5) | 0.8526 | 0.9084 | 1.0125 | 2.6795 | 2.7549 | 2.8986 |
| (0.375, 0.5, 0.5) | 0.8253 | 0.8429 | 0.9364 | 2.6798 | 2.7523 | 2.9082 |
| (0.375, 0.5, 0) | 0.8249 | 0.8431 | 0.9364 | 2.6801 | 2.7524 | 2.9071 |
| (0.062, 0, 0.5) | 1.2317 | 1.2884 | 1.3292 | 2.7115 | 2.7960 | 2.8779 |
| (0.062, 0, 0.25) | 1.2321 | 1.2884 | 1.3291 | 2.7142 | 2.7898 | 2.8819 |
| (0.062, 0, −0.25) | 1.2320 | 1.2884 | 1.3291 | 2.7112 | 2.7959 | 2.8784 |
| (0.062, 0, 0) | 1.2324 | 1.2884 | 1.3290 | 2.7138 | 2.7897 | 2.8823 |
| (0, 0, 0.5) | 1.2315 | 1.2882 | 1.3289 | 2.7042 | 2.7904 | 2.8691 |
| (0, 0, 0.25) | 1.2319 | 1.2883 | 1.3289 | 2.7059 | 2.7862 | 2.8720 |
| (0, 0, 0) | 1.2322 | 1.2883 | 1.3288 | 2.7076 | 2.7820 | 2.8746 |
| (0.25, 0.25, 0) | 1.0147 | 1.0719 | 1.1505 | 2.6828 | 2.7579 | 2.9013 |
| (0.25, 0.062, 0) | 1.2207 | 1.2778 | 1.3265 | 2.7648 | 2.8431 | 2.9527 |
| (0.25, 0.062, 0.25) | 1.2208 | 1.2778 | 1.3265 | 2.7669 | 2.8390 | 2.9550 |
| (0.25, 0.25, 0.5) | 1.0144 | 1.0721 | 1.1505 | 2.6838 | 2.7564 | 2.9015 |
| (0.188, 0.062, 0) | 1.2195 | 1.2762 | 1.3227 | 2.7335 | 2.8133 | 2.9166 |
| (0.188, 0.062, 0.25) | 1.2195 | 1.2763 | 1.3227 | 2.7359 | 2.8089 | 2.9187 |
| (0.188, 0.062, 0.5) | 1.2192 | 1.2764 | 1.3227 | 2.7360 | 2.8098 | 2.9178 |
| (0.188, 0.062, −0.25) | 1.2193 | 1.2763 | 1.3227 | 2.7336 | 2.8142 | 2.9156 |
| (0.125, 0.062, 0.5) | 1.2178 | 1.2748 | 1.3193 | 2.7136 | 2.7914 | 2.8887 |
| (0.125, 0.062, 0) | 1.2183 | 1.2747 | 1.3192 | 2.7126 | 2.7918 | 2.8892 |
| (0.125, 0.062, 0.25) | 1.2182 | 1.2748 | 1.3192 | 2.7148 | 2.7883 | 2.8907 |
| (0.125, 0.062, −0.25) | 1.2179 | 1.2747 | 1.3192 | 2.7116 | 2.7949 | 2.8870 |
| (0.062, 0.062, 0.5) | 1.2164 | 1.2733 | 1.3160 | 2.7037 | 2.7861 | 2.8728 |
| (0.062, 0.062, −0.25) | 1.2167 | 1.2732 | 1.3160 | 2.7030 | 2.7869 | 2.8727 |
| (0.062, 0.062, 0) | 1.2171 | 1.2732 | 1.3159 | 2.7051 | 2.7819 | 2.8758 |
| (0.062, 0.062, 0.25) | 1.2168 | 1.2733 | 1.3159 | 2.7059 | 2.7811 | 2.8758 |
| (0, 0.062, 0.25) | 1.2156 | 1.2719 | 1.3128 | 2.7097 | 2.7891 | 2.8762 |
| (0, 0.062, 0.5) | 1.2153 | 1.2719 | 1.3128 | 2.7078 | 2.7938 | 2.8731 |
| (0, 0.062, 0) | 1.2160 | 1.2719 | 1.3127 | 2.7111 | 2.7857 | 2.8784 |
| (0, 0.062, −0.25) | 1.2157 | 1.2719 | 1.3127 | 2.7090 | 2.7904 | 2.8755 |
| (0.25, −0.062, 0) | 1.2171 | 1.2730 | 1.3123 | 2.8208 | 2.9001 | 2.9847 |
| (0.25, −0.062, −0.25) | 1.2170 | 1.2730 | 1.3123 | 2.8201 | 2.9036 | 2.9773 |
| (0.5, 0.375, 0.5) | 0.8611 | 0.8867 | 0.9897 | 2.6978 | 2.7668 | 2.9295 |
| (0.5, 0.375, 0) | 0.8612 | 0.8865 | 0.9897 | 2.6979 | 2.7672 | 2.9280 |
| (0.125, 0.25, 0) | 1.0171 | 1.0724 | 1.1411 | 2.6982 | 2.7763 | 2.8888 |
| (0.125, 0.25, 0.5) | 1.0165 | 1.0724 | 1.1412 | 2.6989 | 2.7754 | 2.8888 |
| (0.062, −0.062, 0.5) | 1.2147 | 1.2709 | 1.3100 | 2.7253 | 2.8120 | 2.8897 |
| (0.062, −0.062, 0) | 1.2152 | 1.2709 | 1.3099 | 2.7286 | 2.8035 | 2.8956 |
| (0.062, −0.062, 0.25) | 1.2150 | 1.2709 | 1.3099 | 2.7282 | 2.8050 | 2.8943 |
| (0.062, −0.062, −0.25) | 1.2148 | 1.2709 | 1.3099 | 2.7257 | 2.8103 | 2.8911 |
| (0.125, 0.125, 0) | 1.1728 | 1.2292 | 1.2787 | 2.6995 | 2.7781 | 2.8813 |
| (0.188, −0.062, 0) | 1.2155 | 1.2713 | 1.3089 | 2.7871 | 2.8666 | 2.9563 |
| (0.188, −0.062, −0.25) | 1.2154 | 1.2712 | 1.3089 | 2.7851 | 2.8728 | 2.9498 |
| (0.125, 0.125, 0.5) | 1.1723 | 1.2294 | 1.2788 | 2.7006 | 2.7771 | 2.8812 |
| (0.125, −0.062, 0) | 1.2149 | 1.2706 | 1.3083 | 2.7551 | 2.8323 | 2.9235 |
| (0.125, −0.062, 0.25) | 1.2149 | 1.2707 | 1.3083 | 2.7569 | 2.8294 | 2.9249 |
| (0.125, −0.062, 0.5) | 1.2147 | 1.2706 | 1.3083 | 2.7536 | 2.8372 | 2.9191 |
| (0.125, −0.062, −0.25) | 1.2147 | 1.2706 | 1.3083 | 2.7520 | 2.8401 | 2.9175 |
| (0.375, 0.125, 0) | 1.1765 | 1.2347 | 1.2933 | 2.8036 | 2.8735 | 2.9751 |
| (0.375, 0.125, 0.5) | 1.1765 | 1.2348 | 1.2933 | 2.8054 | 2.8705 | 2.9750 |
| (0, 0.125, 0.5) | 1.1690 | 1.2251 | 1.2670 | 2.7182 | 2.8035 | 2.8842 |
| (0.5, 0.125, 0) | 1.1766 | 1.2349 | 1.2905 | 2.8665 | 2.9295 | 2.9755 |
| (0.5, 0.125, 0.5) | 1.1766 | 1.2348 | 1.2905 | 2.8676 | 2.9282 | 2.9731 |
| (0.375, 0.25, 0) | 1.0121 | 1.0708 | 1.1522 | 2.7203 | 2.7908 | 2.9507 |
| (0.375, 0.25, 0.5) | 1.0120 | 1.0710 | 1.1522 | 2.7210 | 2.7895 | 2.9519 |
| (0, 0.125, 0) | 1.1696 | 1.2251 | 1.2669 | 2.7211 | 2.7964 | 2.8888 |
| (0.25, 0.125, 0) | 1.1752 | 1.2326 | 1.2878 | 2.7331 | 2.8092 | 2.9327 |
| (0.25, 0.125, 0.5) | 1.1750 | 1.2328 | 1.2878 | 2.7354 | 2.8058 | 2.9341 |
| (0.25, 0.5, 0.5) | 0.8530 | 0.8618 | 0.9719 | 2.7317 | 2.8062 | 2.9289 |
| (0.125, 0.375, 0) | 0.8690 | 0.9216 | 1.0215 | 2.7320 | 2.8101 | 2.9196 |
| (0.25, 0.5, 0) | 0.8523 | 0.8623 | 0.9719 | 2.7321 | 2.8060 | 2.9280 |
| (0.125, 0.375, 0.5) | 0.8684 | 0.9216 | 1.0215 | 2.7322 | 2.8097 | 2.9194 |
| (0.375, −0.125, 0.5) | 1.1740 | 1.2312 | 1.2763 | 2.8788 | 2.9431 | 2.9825 |
| (0.375, −0.125, 0) | 1.1741 | 1.2313 | 1.2762 | 2.8775 | 2.9437 | 2.9871 |
| (0.25, −0.125, 0) | 1.1695 | 1.2254 | 1.2601 | 2.8403 | 2.9150 | 2.9911 |
| (0.25, −0.125, 0.5) | 1.1695 | 1.2255 | 1.2601 | 2.8410 | 2.9156 | 2.9830 |
| (0.125, −0.125, 0) | 1.1675 | 1.2228 | 1.2571 | 2.7793 | 2.8533 | 2.9436 |
| (0.125, −0.125, 0.5) | 1.1674 | 1.2228 | 1.2571 | 2.7761 | 2.8624 | 2.9357 |
| (0, 0.25, 0.5) | 1.0163 | 1.0709 | 1.1221 | 2.7537 | 2.8358 | 2.9184 |
| (0, 0.25, 0) | 1.0167 | 1.0709 | 1.1222 | 2.7554 | 2.8320 | 2.9207 |
| (0.375, −0.375, 0.5) | 0.8934 | 0.9046 | 0.9917 | 2.7560 | 2.8239 | 2.9540 |
| (0.375, −0.375, 0) | 0.8935 | 0.9044 | 0.9917 | 2.7565 | 2.8239 | 2.9514 |
| (0.125, 0.5, 0.5) | 0.8752 | 0.8834 | 0.9889 | 2.7840 | 2.8605 | 2.9522 |
| (0.125, 0.5, 0) | 0.8747 | 0.8838 | 0.9889 | 2.7845 | 2.8601 | 2.9520 |
| (0.5, 0.25, 0) | 1.0119 | 1.0708 | 1.1455 | 2.7869 | 2.8518 | 2.9715 |
| (0.5, 0.25, 0.5) | 1.0119 | 1.0709 | 1.1454 | 2.7871 | 2.8511 | 2.9712 |
| (0, 0.375, 0.5) | 0.8943 | 0.9260 | 1.0127 | 2.7905 | 2.8691 | 2.9499 |
| (0, 0.375, 0) | 0.8943 | 0.9262 | 1.0127 | 2.7912 | 2.8681 | 2.9503 |
| (0.25, −0.375, 0.5) | 0.9084 | 0.9319 | 0.9901 | 2.8058 | 2.8764 | 2.9680 |
| (0, 0.5, 0.5) | 0.8811 | 0.8945 | 0.9920 | 2.8059 | 2.8832 | 2.9612 |
| (0, 0.5, 0) | 0.8808 | 0.8947 | 0.9921 | 2.8063 | 2.8831 | 2.9633 |
| (0.25, −0.375, 0) | 0.9083 | 0.9318 | 0.9901 | 2.8071 | 2.8751 | 2.9644 |
| (0.125, −0.25, 0.5) | 1.0140 | 1.0693 | 1.1024 | 2.8135 | 2.8967 | 2.9604 |
| (0.125, −0.25, 0) | 1.0140 | 1.0692 | 1.1024 | 2.8175 | 2.8869 | 2.9689 |
| (0.125, −0.375, 0.5) | 0.9198 | 0.9292 | 0.9956 | 2.8196 | 2.8957 | 2.9678 |
| (0.125, −0.375, 0) | 0.9193 | 0.9295 | 0.9956 | 2.8215 | 2.8927 | 2.9662 |
| (0.375, −0.25, 0.5) | 1.0130 | 1.0711 | 1.1267 | 2.8395 | 2.9033 | 2.9766 |
| (0.375, −0.25, 0) | 1.0131 | 1.0713 | 1.1267 | 2.8400 | 2.9024 | 2.9786 |
| (0.25, −0.25, 0.5) | 1.0127 | 1.0700 | 1.1044 | 2.8480 | 2.9206 | 2.9795 |
| (0.25, −0.25, 0) | 1.0128 | 1.0701 | 1.1042 | 2.8502 | 2.9153 | 2.9857 |

BoltzTraP2 returned 1.3509 eV for the valence band's top and 2.6584 eV for the conduction band's bottom. Their difference is a gap of 1.308 eV, against 1.306 eV in the run that relaxed the cell, which had rVV10 and other settings. A semilocal gap is too narrow, and a hybrid functional widens it by mixing in exact exchange. In separate runs in our DFT code, the dielectric-dependent hybrid of r²SCAN made this state's gap 2.080 eV wider than r²SCAN did, so for transport the two sides were moved that much further apart. That matters only for carriers that heat excites across it, and leaves the masses as they are.

A series can swing between its points, so 40 further k-points beside the edges were calculated and kept out of the fit:

| k | V1 calculated | V1 fitted | C1 calculated | C1 fitted |
| --- | --- | --- | --- | --- |
| (0.254, −0.009, −0.022) | 1.3343 | 1.3343 | 2.8009 | 2.8009 |
| (0.23, −0.007, 0.056) | 1.3332 | 1.3332 | 2.7873 | 2.7873 |
| (0.238, 0.024, −0.141) | 1.3350 | 1.3350 | 2.7766 | 2.7766 |
| (0.199, 0.044, 0.114) | 1.3293 | 1.3293 | 2.7478 | 2.7478 |
| (0.254, 0.366, −0.022) | 1.0193 | 1.0190 | 2.6766 | 2.6766 |
| (0.23, 0.369, 0.056) | 1.0198 | 1.0197 | 2.6839 | 2.6840 |
| (0.238, 0.399, −0.141) | 0.9983 | 0.9992 | 2.6901 | 2.6900 |
| (0.199, 0.419, 0.114) | 0.9951 | 0.9964 | 2.7144 | 2.7144 |
| (0.379, −0.009, −0.022) | 1.3448 | 1.3449 | 2.8672 | 2.8673 |
| (0.355, −0.007, 0.056) | 1.3432 | 1.3433 | 2.8561 | 2.8561 |
| (0.363, 0.024, −0.141) | 1.3440 | 1.3439 | 2.8493 | 2.8492 |
| (0.324, 0.044, 0.114) | 1.3374 | 1.3374 | 2.8184 | 2.8185 |
| (0.379, −0.009, 0.478) | 1.3448 | 1.3449 | 2.8699 | 2.8699 |
| (0.355, −0.007, −0.444) | 1.3432 | 1.3433 | 2.8586 | 2.8585 |
| (0.363, 0.024, 0.359) | 1.3440 | 1.3439 | 2.8513 | 2.8512 |
| (0.324, 0.044, −0.387) | 1.3374 | 1.3373 | 2.8204 | 2.8202 |
| (0.379, 0.366, −0.022) | 1.0055 | 1.0051 | 2.6678 | 2.6678 |
| (0.355, 0.369, 0.056) | 1.0052 | 1.0052 | 2.6652 | 2.6653 |
| (0.363, 0.399, −0.141) | 0.9757 | 0.9768 | 2.6626 | 2.6626 |
| (0.324, 0.419, 0.114) | 0.9695 | 0.9712 | 2.6692 | 2.6693 |
| (0.379, 0.366, 0.478) | 1.0055 | 1.0051 | 2.6678 | 2.6678 |
| (0.355, 0.369, −0.444) | 1.0052 | 1.0052 | 2.6655 | 2.6654 |
| (0.363, 0.399, 0.359) | 0.9757 | 0.9768 | 2.6624 | 2.6625 |
| (0.324, 0.419, −0.387) | 0.9695 | 0.9712 | 2.6694 | 2.6693 |
| (−0.496, −0.009, −0.022) | 1.3506 | 1.3506 | 2.8949 | 2.8949 |
| (0.48, −0.007, 0.056) | 1.3505 | 1.3505 | 2.8946 | 2.8946 |
| (0.488, 0.024, −0.141) | 1.3487 | 1.3487 | 2.8934 | 2.8933 |
| (0.449, 0.044, 0.114) | 1.3433 | 1.3432 | 2.8800 | 2.8801 |
| (−0.496, −0.009, 0.478) | 1.3506 | 1.3506 | 2.8963 | 2.8962 |
| (0.48, −0.007, −0.444) | 1.3505 | 1.3505 | 2.8959 | 2.8959 |
| (0.488, 0.024, 0.359) | 1.3487 | 1.3487 | 2.8940 | 2.8941 |
| (0.449, 0.044, −0.387) | 1.3433 | 1.3432 | 2.8816 | 2.8813 |
| (−0.496, 0.491, −0.022) | 0.9123 | 0.9123 | 2.6590 | 2.6590 |
| (0.48, 0.494, 0.056) | 0.9126 | 0.9128 | 2.6588 | 2.6588 |
| (0.488, −0.476, −0.141) | 0.9156 | 0.9159 | 2.6614 | 2.6614 |
| (0.449, −0.456, 0.114) | 0.9288 | 0.9290 | 2.6755 | 2.6754 |
| (−0.496, 0.491, 0.478) | 0.9123 | 0.9123 | 2.6588 | 2.6588 |
| (0.48, 0.494, −0.444) | 0.9126 | 0.9128 | 2.6586 | 2.6586 |
| (0.488, −0.476, 0.359) | 0.9156 | 0.9159 | 2.6613 | 2.6613 |
| (0.449, −0.456, −0.387) | 0.9288 | 0.9290 | 2.6752 | 2.6752 |

Over all the bands, weighted by how near each level is to its edge, the root mean square miss is 0.3 meV. The series doesn't overshoot the calculated edges.

### Valleys and band edges

A valley is a minimum of a band's distance from the gap. Minima with a barrier of under 15 meV between them count as one valley, which is placed at a point of symmetry if it holds one, and its depth is that of its lowest point. These lie within 0.3 eV of their edge. Copies are those that symmetry makes, less any that are joined in that way, and more copies or bands hold more carriers at the same energy.

| Carriers | k | Depth (eV) | Copies | Bands |
| --- | --- | --- | --- | --- |
| holes | (0.5, 0, 0) | 0.000 | 1 | 1 |
| holes | (0.5, 0, 0) | 0.053 | 1 | 1 |
| holes | (0.5, 0, 0) | 0.110 | 1 | 1 |
| electrons | (0.5, 0.5, 0.5) | 0.000 | 1 | 1 |
| electrons | (0.5, 0.5, 0.5) | 0.072 | 1 | 1 |
| electrons | (0, 0, 0.5) | 0.211 | 1 | 1 |

The highest valence band is 0.44 eV wide among the calculated points, and the lowest conduction band 0.24 eV.

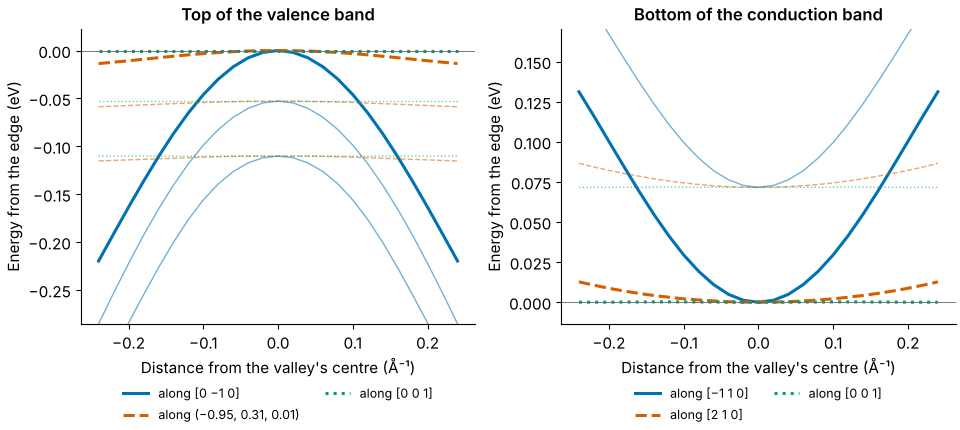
The interpolated bands of LiSn2Pd2Cl9 (S4) near each edge, in r²SCAN, along the three principal axes of that side's conductivity. Thick lines are the band at the edge, and thin ones any of the next three that come into view. The two panels have their own scales.

The band at the holes' edge, in eV from that edge, through k = (0.5, 0, 0):

| Distance (Å⁻¹) | Along [0 −1 0] | Along (−0.95, 0.31, 0.01) | Along [0 0 1] |
| --- | --- | --- | --- |
| −0.24 | −0.2198 | −0.0136 | 0.0000 |
| −0.22 | −0.1916 | −0.0122 | 0.0000 |
| −0.20 | −0.1637 | −0.0107 | 0.0000 |
| −0.18 | −0.1367 | −0.0091 | 0.0000 |
| −0.16 | −0.1109 | −0.0075 | 0.0000 |
| −0.14 | −0.0869 | −0.0060 | 0.0000 |
| −0.12 | −0.0652 | −0.0045 | 0.0000 |
| −0.10 | −0.0461 | −0.0032 | 0.0000 |
| −0.08 | −0.0299 | −0.0021 | 0.0000 |
| −0.06 | −0.0170 | −0.0012 | 0.0000 |
| −0.04 | −0.0076 | −0.0005 | 0.0000 |
| −0.02 | −0.0019 | −0.0001 | 0.0000 |
| 0.00 | 0.0000 | 0.0000 | 0.0000 |
| 0.02 | −0.0019 | −0.0001 | 0.0000 |
| 0.04 | −0.0076 | −0.0005 | 0.0000 |
| 0.06 | −0.0170 | −0.0012 | 0.0000 |
| 0.08 | −0.0299 | −0.0021 | 0.0000 |
| 0.10 | −0.0461 | −0.0032 | 0.0000 |
| 0.12 | −0.0652 | −0.0045 | 0.0000 |
| 0.14 | −0.0869 | −0.0060 | 0.0000 |
| 0.16 | −0.1109 | −0.0075 | 0.0000 |
| 0.18 | −0.1367 | −0.0091 | 0.0000 |
| 0.20 | −0.1637 | −0.0107 | 0.0000 |
| 0.22 | −0.1916 | −0.0122 | 0.0000 |
| 0.24 | −0.2198 | −0.0136 | 0.0000 |

Its rise is its mean move away from the gap at ±0.04 Å⁻¹, and a parabola has m/mₑ = 3.81 eV Å² × k² over that rise. These masses are the fitted series' at this one point, and the next section's average over all the warm carriers.

| Along | Rise (meV) | Mass (mₑ) |
| --- | --- | --- |
| [0 −1 0] | 7.60 | 0.80 |
| (−0.95, 0.31, 0.01) | 0.50 | 12 |
| [0 0 1] | 0.00 | flat |

The band at the electrons' edge, in eV from that edge, through k = (0.5, 0.5, 0.5):

| Distance (Å⁻¹) | Along [−1 1 0] | Along [2 1 0] | Along [0 0 1] |
| --- | --- | --- | --- |
| −0.24 | 0.1312 | 0.0127 | 0.0000 |
| −0.22 | 0.1160 | 0.0106 | 0.0000 |
| −0.20 | 0.1003 | 0.0087 | 0.0000 |
| −0.18 | 0.0847 | 0.0070 | 0.0001 |
| −0.16 | 0.0694 | 0.0055 | 0.0001 |
| −0.14 | 0.0549 | 0.0042 | 0.0002 |
| −0.12 | 0.0415 | 0.0031 | 0.0002 |
| −0.10 | 0.0295 | 0.0021 | 0.0002 |
| −0.08 | 0.0193 | 0.0014 | 0.0001 |
| −0.06 | 0.0110 | 0.0008 | 0.0001 |
| −0.04 | 0.0049 | 0.0003 | 0.0000 |
| −0.02 | 0.0012 | 0.0001 | 0.0000 |
| 0.00 | 0.0000 | 0.0000 | 0.0000 |
| 0.02 | 0.0012 | 0.0001 | 0.0000 |
| 0.04 | 0.0049 | 0.0003 | 0.0000 |
| 0.06 | 0.0110 | 0.0008 | 0.0001 |
| 0.08 | 0.0193 | 0.0014 | 0.0001 |
| 0.10 | 0.0295 | 0.0021 | 0.0002 |
| 0.12 | 0.0415 | 0.0031 | 0.0002 |
| 0.14 | 0.0549 | 0.0042 | 0.0002 |
| 0.16 | 0.0694 | 0.0055 | 0.0001 |
| 0.18 | 0.0847 | 0.0070 | 0.0001 |
| 0.20 | 0.1003 | 0.0087 | 0.0000 |
| 0.22 | 0.1160 | 0.0106 | 0.0000 |
| 0.24 | 0.1312 | 0.0127 | 0.0000 |

Its rises and masses are found in the same way. A rise that is smaller than the fit's miss gives only a rough mass.

| Along | Rise (meV) | Mass (mₑ) |
| --- | --- | --- |
| [−1 1 0] | 4.90 | 1.2 |
| [2 1 0] | 0.30 | 20 |
| [0 0 1] | 0.00 | flat |

### Effective masses

The mass that counts for conduction averages over every valley and band that the carriers occupy. With one time τ between collisions, σ = ne²τ/m, so the calculated σ/τ and n give the tensor 1/m without any knowledge of τ.

For holes at 300 K, BoltzTraP2 returned these densities and conductivities, with σ/τ in 10¹⁶ S/(m s):

| Fermi level into the band (eV) | Holes per cm³ | xx | xy | xz | yy | yz | zz |
| --- | --- | --- | --- | --- | --- | --- | --- |
| −0.250 | 1.22×10¹⁶ | 0.0043 | 0.0116 | 0.0000 | 0.0356 | 0.0001 | 0.0000 |
| −0.230 | 2.65×10¹⁶ | 0.0094 | 0.0250 | 0.0000 | 0.0772 | 0.0001 | 0.0000 |
| −0.210 | 5.75×10¹⁶ | 0.0203 | 0.0543 | 0.0001 | 0.1674 | 0.0003 | 0.0000 |
| −0.190 | 1.25×10¹⁷ | 0.0440 | 0.1176 | 0.0002 | 0.3628 | 0.0007 | 0.0000 |
| −0.170 | 2.70×10¹⁷ | 0.0953 | 0.2549 | 0.0004 | 0.7862 | 0.0015 | 0.0000 |
| −0.150 | 5.85×10¹⁷ | 0.2063 | 0.5521 | 0.0008 | 1.7029 | 0.0032 | 0.0000 |
| −0.130 | 1.27×10¹⁸ | 0.4464 | 1.1949 | 0.0018 | 3.6855 | 0.0068 | 0.0000 |
| −0.110 | 2.74×10¹⁸ | 0.9637 | 2.5811 | 0.0040 | 7.9623 | 0.0148 | 0.0001 |
| −0.090 | 5.89×10¹⁸ | 2.0708 | 5.5528 | 0.0086 | 17.1363 | 0.0319 | 0.0002 |
| −0.070 | 1.26×10¹⁹ | 4.4070 | 11.8457 | 0.0183 | 36.5850 | 0.0681 | 0.0004 |
| −0.050 | 2.64×10¹⁹ | 9.1958 | 24.8388 | 0.0388 | 76.8364 | 0.1433 | 0.0008 |
| −0.030 | 5.39×10¹⁹ | 18.4873 | 50.4002 | 0.0798 | 156.3820 | 0.2926 | 0.0017 |

Between those rows, the 1.0×10¹⁷ holes per cm³ of a net doping of 10¹⁷ have this σ/τ, in the same unit:

```
    0.0353     0.0944     0.0001
    0.0944     0.2912     0.0005
    0.0001     0.0005     0.0000
```

Dividing by ne²/mₑ = 0.2818, also in that unit, gives 1/m in 1/mₑ:

```
    0.125     0.335     0.001
    0.335     1.033     0.002
    0.001     0.002     0.000
```

Its principal masses are 0.87 along [0 1 0], over 30 along (0.95, −0.31, −0.01) and over 30 along [0 0 1]. The conductivity mass of grains side by side is their harmonic mean, 2.59 mₑ. The Fermi level lies 0.196 eV from the edge, inside the gap, where one parabolic band of free electrons would hold 1.29×10¹⁶ per cm³. The density-of-states mass is therefore (1.00×10¹⁷/1.29×10¹⁶)^(2/3) = 3.91 mₑ.

With four different tenths of the k-points left out of the fit, though never the two at the edges, the conductivity mass is 2.589, 2.588, 2.589 and 2.590. Its largest change, 0.0013 mₑ, is taken as the error from the sampling.

For electrons at 300 K, BoltzTraP2 returned these densities and conductivities, with σ/τ in 10¹⁶ S/(m s):

| Fermi level into the band (eV) | Electrons per cm³ | xx | xy | xz | yy | yz | zz |
| --- | --- | --- | --- | --- | --- | --- | --- |
| −0.250 | 1.41×10¹⁶ | 0.0065 | −0.0092 | −0.0001 | 0.0188 | 0.0001 | 0.0000 |
| −0.230 | 3.05×10¹⁶ | 0.0142 | −0.0199 | −0.0002 | 0.0407 | 0.0003 | 0.0001 |
| −0.210 | 6.60×10¹⁶ | 0.0308 | −0.0431 | −0.0004 | 0.0882 | 0.0006 | 0.0001 |
| −0.190 | 1.43×10¹⁷ | 0.0667 | −0.0934 | −0.0009 | 0.1912 | 0.0014 | 0.0003 |
| −0.170 | 3.10×10¹⁷ | 0.1445 | −0.2024 | −0.0019 | 0.4144 | 0.0029 | 0.0007 |
| −0.150 | 6.72×10¹⁷ | 0.3129 | −0.4384 | −0.0042 | 0.8974 | 0.0064 | 0.0014 |
| −0.130 | 1.45×10¹⁸ | 0.6772 | −0.9486 | −0.0090 | 1.9415 | 0.0138 | 0.0031 |
| −0.110 | 3.14×10¹⁸ | 1.4627 | −2.0486 | −0.0195 | 4.1908 | 0.0297 | 0.0068 |
| −0.090 | 6.76×10¹⁸ | 3.1466 | −4.4054 | −0.0420 | 9.0027 | 0.0638 | 0.0146 |
| −0.070 | 1.44×10¹⁹ | 6.7113 | −9.3893 | −0.0896 | 19.1456 | 0.1359 | 0.0314 |
| −0.050 | 3.03×10¹⁹ | 14.0679 | −19.6517 | −0.1880 | 39.8906 | 0.2836 | 0.0670 |
| −0.030 | 6.16×10¹⁹ | 28.5256 | −39.7340 | −0.3821 | 79.9440 | 0.5705 | 0.1400 |

Between those rows, the 1.0×10¹⁷ electrons per cm³ of a net doping of 10¹⁷ have this σ/τ, in the same unit:

```
    0.046578    -0.065255    -0.000621
   -0.065255     0.133608     0.000947
   -0.000621     0.000947     0.000215
```

Dividing by ne²/mₑ = 0.2818, also in that unit, gives 1/m in 1/mₑ:

```
    0.16529    -0.23157    -0.00220
   -0.23157     0.47413     0.00336
   -0.00220     0.00336     0.00076
```

Its principal masses are 1.7 along [−1 1 0], 24 along [2 1 0] and over 30 along [0 0 1]. The conductivity mass of grains side by side is their harmonic mean, 4.69 mₑ. The Fermi level lies 0.199 eV from the edge, inside the gap, where one parabolic band of free electrons would hold 1.13×10¹⁶ per cm³. The density-of-states mass is therefore (1.00×10¹⁷/1.13×10¹⁶)^(2/3) = 4.29 mₑ.

With four different tenths of the k-points left out of the fit, though never the two at the edges, the conductivity mass is 4.687, 4.681, 4.688 and 4.682. Its largest change, 0.0049 mₑ, is taken as the error from the sampling. BoltzTraP2's four fits and sums, for both carriers, took 13 s on 4 CPUs (AMD EPYC).

Hotter carriers reach further from the edge, where a band is no longer a parabola and other valleys begin:

| Carriers | T (K) | Lightest | Middle | Heaviest | Conductivity mass | Density-of-states mass |
| --- | --- | --- | --- | --- | --- | --- |
| holes | 300 | 0.875 | over 30 | over 30 | 2.59 | 3.91 |
| holes | 600 | 0.941 | over 30 | over 30 | 2.80 | 3.43 |
| holes | 900 | 1.04 | over 30 | over 30 | 3.11 | 3.13 |
| electrons | 300 | 1.67 | 24.2 | over 30 | 4.69 | 4.29 |
| electrons | 600 | 2.35 | over 30 | over 30 | 6.60 | 3.87 |
| electrons | 900 | 3.36 | over 30 | over 30 | 9.39 | 3.74 |

### The undoped crystal

A band holds carriers as N = 2(m kT/2πħ²)^(3/2) levels at its edge would, with m the density-of-states mass above. Heat then excites nᵢ = √(N_c N_v) exp(−E_g/2kT) of each kind. The gap is 1.308 + 2.080 = 3.388 eV, with the correction from the dielectric-dependent hybrid of r²SCAN, and is kept at its value for atoms at rest. Hybrids differ in how much exact exchange they mix in, and so in the gap. In the calculation of this polymorph's optics, HSE06 widens it by 2.360 − 1.305 = 1.055 eV. That would multiply nᵢ at 300 K by exp((2.080 − 1.055) eV/2kT), which is about 4.1×10⁸, and shows how uncertain nᵢ is.

| T (K) | N_c (per cm³) | N_v (per cm³) | E_g/2kT | nᵢ (per cm³) | Fermi level above the valence top (eV) |
| --- | --- | --- | --- | --- | --- |
| 300 | 2.23×10²⁰ | 1.94×10²⁰ | 65.52 | 7.30×10⁻⁹ | 1.692 |
| 600 | 5.41×10²⁰ | 4.51×10²⁰ | 32.76 | 2.93×10⁶ | 1.689 |
| 900 | 9.43×10²⁰ | 7.23×10²⁰ | 21.84 | 2.71×10¹¹ | 1.684 |

### Limits

A mass's error bar is its largest change when a tenth of the k-points is left out of the fit. That covers the sampling alone, and not the functional or the model. Along (0.95, −0.31, −0.01) and [0 0 1] the holes' mass is over 3, so their motion that way would be by hopping, and band transport's values along it aren't to be believed. Spin–orbit coupling is left out of S4, though heavy elements make up much of a band edge in the run that relaxed the cell, so that side's mass is uncertain. No Boltzmann mobility is given for holes. It would need the static permittivity and the elastic constants of this cell from DFT. No Boltzmann mobility is given for electrons. The electrons' conductivity mass is over 3 electron masses, so they would go only about an atomic spacing between collisions, and band transport doesn't describe them. Whether the crystal can be doped is a question for its defects.

## Thermoelectric transport in LiSn2Pd2Cl9 (S4)

The bands are VASP's, in r²SCAN, with a Hubbard U where the polymorph has one.

The values are those of state S4, which stands for the polymorph. The bands, and any rates of scattering, are those of the calculation of the carriers.

### From the bands alone

The Seebeck coefficient S is the mean entropy that a carrier takes with it, over its charge. It depends on how the time between collisions changes with energy, and not on its size, so with few carriers, all of one kind, the bands nearly settle it. Rigid bands are filled to each doping. Two simple models show how much it hangs on the scattering: one time for all carriers, and a rate in proportion to the density of states, as sound waves give. σ/τ is the conductivity for each second of that one time. A mean S is tr(σS)/tr σ, in which each direction counts by its conductivity, so off-diagonal terms can put it outside the three entries shown. The second model's rate can turn the sign of S, which is that model's doing and no prediction. Where heat excites about as many carriers as the doping gives, electrons and holes cancel in S, which then hangs on the gap and on the ratio of their times.

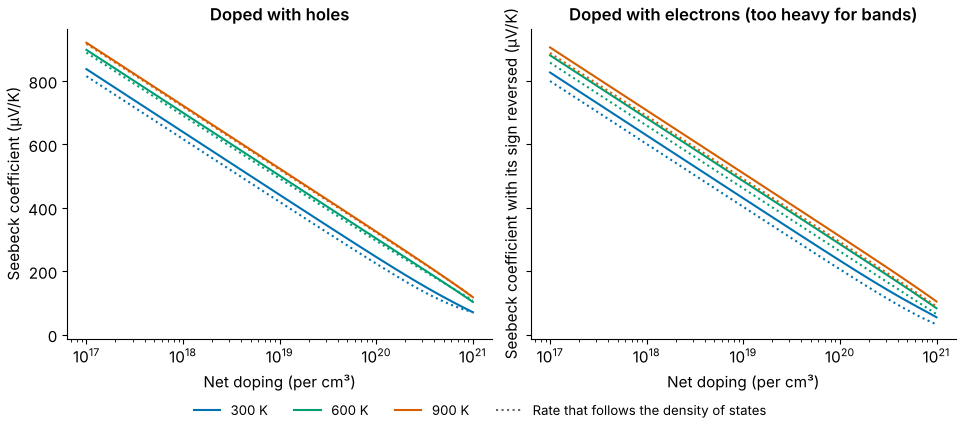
The Seebeck coefficient of LiSn2Pd2Cl9 (S4) from its bands alone, for grains side by side. Solid lines give every carrier the same time between collisions, and dotted ones a rate of scattering in proportion to the density of states. Where the carriers are too heavy for bands, the values are only formal.

With holes, BoltzTraP2's sums give the following, with S in μV/K:

| T (K) | Net doping per cm³ | Fermi level into the band (eV) | S xx | S yy | S zz | Mean S | Mean S in the second model | σ/τ (S/(m s)) |
| --- | --- | --- | --- | --- | --- | --- | --- | --- |
| 300 | 10¹⁷ | −0.196 | +724 | +872 | +863 | +838 | +815 | 1.09×10¹⁵ |
| 300 | 3×10¹⁷ | −0.167 | +630 | +778 | +769 | +743 | +721 | 3.26×10¹⁵ |
| 300 | 10¹⁸ | −0.136 | +526 | +674 | +665 | +639 | +617 | 1.09×10¹⁶ |
| 300 | 3×10¹⁸ | −0.108 | +431 | +579 | +570 | +545 | +522 | 3.26×10¹⁶ |
| 300 | 10¹⁹ | −0.076 | +328 | +476 | +467 | +441 | +419 | 1.09×10¹⁷ |
| 300 | 3×10¹⁹ | −0.046 | +234 | +382 | +374 | +347 | +325 | 3.25×10¹⁷ |
| 300 | 10²⁰ | −0.011 | +132 | +280 | +275 | +245 | +224 | 1.08×10¹⁸ |
| 300 | 3×10²⁰ | +0.029 | +53 | +187 | +196 | +156 | +138 | 3.17×10¹⁸ |
| 300 | 10²¹ | +0.104 | +19 | +83 | +82 | +71 | +71 | 9.94×10¹⁸ |
| 600 | 10¹⁷ | −0.435 | +813 | +926 | +913 | +898 | +890 | 1.00×10¹⁵ |
| 600 | 3×10¹⁷ | −0.378 | +719 | +831 | +818 | +804 | +795 | 3.01×10¹⁵ |
| 600 | 10¹⁸ | −0.316 | +615 | +727 | +715 | +700 | +691 | 1.00×10¹⁶ |
| 600 | 3×10¹⁸ | −0.259 | +521 | +632 | +620 | +605 | +597 | 3.01×10¹⁶ |
| 600 | 10¹⁹ | −0.196 | +417 | +529 | +516 | +502 | +493 | 1.00×10¹⁷ |
| 600 | 3×10¹⁹ | −0.139 | +323 | +434 | +421 | +407 | +399 | 3.01×10¹⁷ |
| 600 | 10²⁰ | −0.073 | +223 | +329 | +316 | +303 | +296 | 9.97×10¹⁷ |
| 600 | 3×10²⁰ | −0.006 | +139 | +233 | +218 | +209 | +204 | 2.94×10¹⁸ |
| 600 | 10²¹ | +0.095 | +83 | +121 | +94 | +103 | +108 | 9.18×10¹⁸ |
| 900 | 10¹⁷ | −0.689 | +900 | +947 | +960 | +921 | +917 | 9.07×10¹⁴ |
| 900 | 3×10¹⁷ | −0.604 | +805 | +853 | +866 | +826 | +823 | 2.72×10¹⁵ |
| 900 | 10¹⁸ | −0.511 | +701 | +749 | +762 | +722 | +719 | 9.07×10¹⁵ |
| 900 | 3×10¹⁸ | −0.425 | +607 | +654 | +667 | +628 | +624 | 2.72×10¹⁶ |
| 900 | 10¹⁹ | −0.332 | +504 | +550 | +563 | +524 | +521 | 9.07×10¹⁶ |
| 900 | 3×10¹⁹ | −0.245 | +410 | +456 | +469 | +429 | +426 | 2.71×10¹⁷ |
| 900 | 10²⁰ | −0.149 | +310 | +351 | +365 | +325 | +322 | 8.99×10¹⁷ |
| 900 | 3×10²⁰ | −0.054 | +228 | +255 | +272 | +229 | +227 | 2.64×10¹⁸ |
| 900 | 10²¹ | +0.076 | +167 | +147 | +182 | +118 | +119 | 8.08×10¹⁸ |

With four different tenths of the k-points left out of the fit, the mean S at 300 K and 10¹⁹ holes per cm³ is +441.1, +441.3, +441.1 and +441.2.

With electrons, which are too heavy for band transport, so that these are formal values, BoltzTraP2's sums give the following, with S in μV/K:

| T (K) | Net doping per cm³ | Fermi level into the band (eV) | S xx | S yy | S zz | Mean S | Mean S in the second model | σ/τ (S/(m s)) |
| --- | --- | --- | --- | --- | --- | --- | --- | --- |
| 300 | 10¹⁷ | −0.199 | −853 | −791 | −914 | −827 | −800 | 6.01×10¹⁴ |
| 300 | 3×10¹⁷ | −0.171 | −758 | −697 | −819 | −732 | −705 | 1.80×10¹⁵ |
| 300 | 10¹⁸ | −0.140 | −654 | −593 | −716 | −629 | −602 | 6.01×10¹⁵ |
| 300 | 3×10¹⁸ | −0.111 | −560 | −498 | −621 | −534 | −507 | 1.80×10¹⁶ |
| 300 | 10¹⁹ | −0.080 | −456 | −395 | −517 | −430 | −403 | 5.99×10¹⁶ |
| 300 | 3×10¹⁹ | −0.050 | −361 | −300 | −421 | −336 | −309 | 1.78×10¹⁷ |
| 300 | 10²⁰ | −0.015 | −258 | −199 | −312 | −234 | −206 | 5.79×10¹⁷ |
| 300 | 3×10²⁰ | +0.024 | −167 | −113 | −212 | −144 | −116 | 1.61×10¹⁸ |
| 300 | 10²¹ | +0.090 | −76 | −46 | −126 | −55 | −32 | 4.16×10¹⁸ |
| 600 | 10¹⁷ | −0.444 | −907 | −861 | −955 | −881 | −858 | 4.27×10¹⁴ |
| 600 | 3×10¹⁷ | −0.388 | −812 | −766 | −861 | −787 | −763 | 1.28×10¹⁵ |
| 600 | 10¹⁸ | −0.325 | −708 | −663 | −757 | −683 | −660 | 4.27×10¹⁵ |
| 600 | 3×10¹⁸ | −0.268 | −614 | −568 | −662 | −588 | −565 | 1.28×10¹⁶ |
| 600 | 10¹⁹ | −0.206 | −510 | −464 | −558 | −484 | −461 | 4.25×10¹⁶ |
| 600 | 3×10¹⁹ | −0.148 | −415 | −370 | −463 | −390 | −367 | 1.27×10¹⁷ |
| 600 | 10²⁰ | −0.083 | −311 | −267 | −359 | −286 | −263 | 4.13×10¹⁷ |
| 600 | 3×10²⁰ | −0.019 | −217 | −174 | −261 | −191 | −168 | 1.16×10¹⁸ |
| 600 | 10²¹ | +0.071 | −113 | −75 | −150 | −83 | −65 | 3.05×10¹⁸ |
| 900 | 10¹⁷ | −0.710 | −932 | −896 | −967 | −906 | −889 | 3.00×10¹⁴ |
| 900 | 3×10¹⁷ | −0.625 | −837 | −801 | −872 | −811 | −794 | 9.00×10¹⁴ |
| 900 | 10¹⁸ | −0.531 | −734 | −698 | −768 | −708 | −690 | 3.00×10¹⁵ |
| 900 | 3×10¹⁸ | −0.446 | −639 | −603 | −674 | −613 | −595 | 8.99×10¹⁵ |
| 900 | 10¹⁹ | −0.352 | −535 | −499 | −570 | −509 | −492 | 2.99×10¹⁶ |
| 900 | 3×10¹⁹ | −0.266 | −440 | −405 | −475 | −414 | −397 | 8.92×10¹⁶ |
| 900 | 10²⁰ | −0.171 | −336 | −301 | −370 | −310 | −293 | 2.91×10¹⁷ |
| 900 | 3×10²⁰ | −0.079 | −241 | −206 | −273 | −214 | −197 | 8.24×10¹⁷ |
| 900 | 10²¹ | +0.036 | −135 | −101 | −162 | −105 | −89 | 2.21×10¹⁸ |

With four different tenths of the k-points left out of the fit, the mean S at 300 K and 10¹⁹ electrons per cm³ is −430.4, −430.2, −430.4 and −430.3.

### Limits

The error bar on a Seebeck coefficient from the bands alone is its largest change when a tenth of the k-points is left out of the fit. That covers the sampling alone, and not the functional or the model. Along (0.95, −0.31, −0.01) and [0 0 1] the holes' mass is over 3, so their motion that way would be by hopping, and band transport's values along it aren't to be believed. Spin–orbit coupling is left out of S4, though heavy elements make up much of a band edge in the run that relaxed the cell, so that side's mass is uncertain. No power factor is given for holes. It would need the static permittivity and the elastic constants of this cell from DFT. No power factor is given for electrons. The electrons' conductivity mass is over 3 electron masses, so they would go only about an atomic spacing between collisions, and band transport doesn't describe them. The electrons are so heavy that they may hop, and the Seebeck coefficient of a band then doesn't apply. The bands are taken as rigid, and as they are at 0 K. Whether the crystal can be doped so far, or survives these temperatures, isn't decided here.
